# Simulated properties of Ti2Si3Se9O, polymorph S2

The nominal charges in Ti2Si3Se9O are Ti +4, Si +4, Se -2 and O -2. A structure search gave the polymorphs and their orderings their names. “The learned potential” is the interatomic potential of that search. Our DFT code, like VASP, is a plane-wave DFT code. These logs supplement a report on the compound, whose other calculations supply the inputs that aren't derived here.

S2, an ordered state, as relaxed in r²SCAN+rVV10 with no U, in fractional coordinates:
P1; a 3.569, b 14.376, c 21.426, α 79.0, β 89.9, γ 89.9
Ti 0.829 0.735 0.087
Ti 0.327 0.903 0.331
Ti 0.326 0.540 0.523
Ti 0.827 0.721 0.426
Ti 0.825 0.922 0.649
Ti 0.326 0.751 0.754
Si 0.829 0.302 0.111
Si 0.827 0.497 0.199
Si 0.827 0.082 0.234
Si 0.326 0.287 0.455
Si 0.325 0.105 0.558
Si 0.333 0.306 0.786
Si 0.330 0.488 0.846
Si 0.330 0.904 0.985
Si 0.332 0.139 0.900
Se 0.829 0.562 0.095
Se 0.328 0.737 0.334
Se 0.828 0.924 0.238
Se 0.329 0.353 0.046
Se 0.326 0.530 0.260
Se 0.328 0.757 0.159
Se 0.829 0.933 0.048
Se 0.327 0.114 0.297
Se 0.828 0.335 0.210
Se 0.829 0.138 0.130
Se 0.827 0.553 0.429
Se 0.826 0.757 0.657
Se 0.326 0.950 0.555
Se 0.827 0.312 0.386
Se 0.825 0.541 0.600
Se 0.325 0.728 0.506
Se 0.826 0.918 0.408
Se 0.825 0.132 0.621
Se 0.326 0.362 0.536
Se 0.327 0.577 0.748
Se 0.330 0.746 0.990
Se 0.332 0.986 0.884
Se 0.833 0.327 0.718
Se 0.829 0.506 0.911
Se 0.825 0.754 0.830
Se 0.324 0.941 0.726
Se 0.831 0.183 0.955
O 0.326 0.172 0.488
O 0.331 0.377 0.836
O 0.333 0.198 0.827
Ti has 5 or 6 Se at 2.35–2.82 Å; Si has 4 Se/O at 1.62–2.33 Å.
By those neighbours, the Ti polyhedra share edges with one another and form chains; the Si polyhedra share corners with one another and form chains. All the bonds between cations and anions together form sheets.

A calculation below may use another cell or other axes, or relax the structure again.

## Charges and bonding of Ti2Si3Se9O in polymorph S2

It is one ordered structure, in space group P1.

Bader's analysis divides space at the surfaces across which the electron density has no gradient, so that each nucleus has a basin. The basins were found in the density of all electrons, rebuilt from the projector-augmented waves, with the weights of Yu and Trinkle in critic2. The smooth valence density was then added up in them, since a grid can't resolve the cusps at the nuclei.

The cell has 45 atoms, and these vectors in Å, which fix the axes x, y and z and all fractional coordinates: a₁ = (3.5691, -0.0004, -0.0010); a₂ = (0.0176, 14.3756, 0.0000); a₃ = (0.0473, 4.0916, 21.0311). The density is that of r²SCAN+rVV10 in VASP at 600 eV, on a 7×2×1 mesh of k-points, and is tabulated on a grid of 54×216×320 points.

```
       N       E                     dE             d eps       ncg     rms          rms(c)
DAV:   1    -0.613900634512E+03   -0.61390E+03   -0.10574E+01  5264   0.232E+01    0.850E+00
DAV:   2    -0.613734229475E+03    0.16641E+00   -0.54827E+00  5288   0.247E+01    0.116E+01
DAV:   3    -0.612370758213E+03    0.13635E+01   -0.91030E+00  4880   0.233E+01    0.427E+00
DAV:   4    -0.612295085528E+03    0.75673E-01   -0.68943E-01  5648   0.603E+00    0.297E+00
DAV:   5    -0.612194228576E+03    0.10086E+00   -0.21224E-01  5560   0.403E+00    0.842E-01
DAV:   6    -0.612200674832E+03   -0.64463E-02   -0.14635E-01  5248   0.221E+00    0.621E-01
DAV:   7    -0.612196228118E+03    0.44467E-02   -0.39575E-02  5496   0.133E+00    0.310E-01
DAV:   8    -0.612194608670E+03    0.16194E-02   -0.83120E-03  5624   0.562E-01    0.152E-01
DAV:   9    -0.612194522019E+03    0.86651E-04   -0.43839E-03  5792   0.438E-01    0.964E-02
DAV:  10    -0.612194488926E+03    0.33093E-04   -0.96889E-04  5672   0.225E-01    0.560E-02
DAV:  11    -0.612194451398E+03    0.37529E-04   -0.11933E-04  4400   0.886E-02    0.251E-02
DAV:  12    -0.612194461151E+03   -0.97534E-05   -0.11925E-04  3864   0.693E-02
   1 F= -.61219446E+03 E0= -.61219446E+03  d E =-.505927E-08
```

This is critic2's table, with the atoms in order of atomic number. Volumes are in bohr³, each of 0.14818 Å³. The last column has the valence electrons in each basin, and the columns cp, ncp and mult, which label the sites, aren't used. Nor are Pop and Lap, the sums of the whole density and its Laplacian, which the cusps spoil.

```
* Integrated atomic properties
# Integrable properties 1 to 4
# Id   cp   ncp   Name  Z   mult     Volume            Pop             Lap          electrons
  1    1    1      O    8   --   1.30544138E+02  9.63622311E+00  1.56844119E-01  7.63072086E+00
  2    2    2      O    8   --   1.17644992E+02  9.63707603E+00 -1.27993375E-01  7.64689342E+00
  3    3    3      O    8   --   1.30303438E+02  9.64509903E+00 -1.83824314E-01  7.63272648E+00
  4    4    4      Si   14  --   6.03649929E+01  1.18067556E+01 -1.65561983E-01  1.93922049E+00
  5    5    5      Si   14  --   6.18294118E+01  1.16972561E+01 -1.28749474E-01  1.94184041E+00
  6    6    6      Si   14  --   5.91594564E+01  1.19570911E+01 -4.72488261E-01  1.94161577E+00
  7    7    7      Si   14  --   5.07896364E+01  1.13666547E+01 -2.92913811E-02  1.59672824E+00
  8    8    8      Si   14  --   4.56040004E+01  1.12245394E+01 -5.95533085E-02  1.53716540E+00
  9    9    9      Si   14  --   3.73348514E+01  1.13183040E+01  7.85281020E-01  1.23322800E+00
  10   10   10     Si   14  --   5.01043648E+01  1.15427804E+01 -4.43600439E-01  1.59171221E+00
  11   11   11     Si   14  --   6.00592345E+01  1.22047279E+01 -7.79397699E-01  1.93645558E+00
  12   12   12     Si   14  --   5.00434571E+01  1.32369360E+01  1.16397223E+00  1.58420896E+00
  13   13   13     Ti   22  --   6.85019114E+01  2.03362857E+01  4.11471260E-01  1.03267992E+01
  14   14   14     Ti   22  --   6.73559565E+01  2.11361246E+01 -1.05337932E+00  1.03342777E+01
  15   15   15     Ti   22  --   6.72359040E+01  1.95108274E+01  1.85447214E-01  1.03361210E+01
  16   16   16     Ti   22  --   6.64721280E+01  1.94348849E+01  1.23380437E-02  1.03455127E+01
  17   17   17     Ti   22  --   6.73930587E+01  1.98548817E+01 -3.45880196E-01  1.03429814E+01
  18   18   18     Ti   22  --   6.82642002E+01  2.00867037E+01  4.84499584E-01  1.03333322E+01
  19   19   19     Se   34  --   2.19826265E+02  3.35770484E+01 -5.43555684E-01  6.93370604E+00
  20   20   20     Se   34  --   2.00688688E+02  3.45725084E+01  1.57347616E+00  6.83189514E+00
  21   21   21     Se   34  --   2.06127781E+02  3.43405149E+01 -3.40327393E-01  7.00813274E+00
  22   22   22     Se   34  --   2.27953199E+02  3.38496419E+01 -8.34958302E-02  6.99054996E+00
  23   23   23     Se   34  --   2.37404471E+02  3.35360471E+01  1.92515459E-02  6.98470196E+00
  24   24   24     Se   34  --   2.15275774E+02  3.35880084E+01 -5.68028499E-01  6.78080352E+00
  25   25   25     Se   34  --   2.17253233E+02  3.36229450E+01  1.31378602E+00  7.02662108E+00
  26   26   26     Se   34  --   2.31022140E+02  3.41900106E+01 -3.87625480E-01  7.00986992E+00
  27   27   27     Se   34  --   2.15407441E+02  3.39521186E+01  4.98204361E-01  7.07519930E+00
  28   28   28     Se   34  --   2.27048934E+02  3.38587345E+01 -6.64492900E-01  7.03904806E+00
  29   29   29     Se   34  --   2.06664597E+02  3.33363802E+01 -2.20425793E-03  6.84209517E+00
  30   30   30     Se   34  --   1.95436824E+02  3.33009313E+01  6.10874730E-01  6.82052231E+00
  31   31   31     Se   34  --   2.11924131E+02  3.34880793E+01  2.45680474E-02  7.03666793E+00
  32   32   32     Se   34  --   2.54027656E+02  3.35259730E+01 -1.33571083E-01  7.06686234E+00
  33   33   33     Se   34  --   2.10669110E+02  3.38769623E+01  1.32488367E-02  6.71080994E+00
  34   34   34     Se   34  --   1.93001252E+02  3.37322740E+01 -8.36335839E-01  6.84433099E+00
  35   35   35     Se   34  --   2.20376188E+02  3.33412520E+01  1.30365834E-01  6.87409446E+00
  36   36   36     Se   34  --   2.33458607E+02  3.35215673E+01  5.19688869E-01  7.07316250E+00
  37   37   37     Se   34  --   2.21799288E+02  3.35393812E+01 -4.62367606E-02  6.97599791E+00
  38   38   38     Se   34  --   2.11668917E+02  3.35032335E+01 -5.82068670E-01  6.92160940E+00
  39   39   39     Se   34  --   2.22895878E+02  3.58696739E+01  2.74844148E+00  7.00557111E+00
  40   40   40     Se   34  --   2.37186309E+02  5.13943953E+01  4.45615290E+00  7.02724540E+00
  41   41   41     Se   34  --   2.61750657E+02  3.38116720E+01 -4.25460981E-01  7.11605189E+00
  42   42   42     Se   34  --   2.52309368E+02  3.37984384E+01 -1.60393879E-01  7.06145934E+00
  43   43   43     Se   34  --   2.25964123E+02  3.32956555E+01 -1.46339672E+00  6.76230022E+00
  44   44   44     Se   34  --   2.25048794E+02  3.34450652E+01 -5.15378603E+00  6.88385782E+00
  45   45   45     Se   34  --   2.40735092E+02  3.37776345E+01  7.27874957E-02  7.06529359E+00
------------------------------------------------------------------------------------------------
  Sum                            7.28192985E+03  1.18527930E+03 -2.28112529E-11  2.88000000E+02
```

critic2 took 13.5 s, reading the grids included, with 16 threads (AMD EPYC).

The basins hold 288.000 of the cell's 288 valence electrons, and fill 1079.07 of its 1079.07 Å³. An atom's charge is the valence count that the calculation gives it, less the electrons N in its basin. Its radius is that of a sphere of the basin's volume.

| Site | Atoms | Fractional position | Valence | N | Charge (e) | Volume (Å³) | Radius (Å) |
| --- | --- | --- | --- | --- | --- | --- | --- |
| Ti1 | 1 | 0.829 0.735 0.087 | 12 | 10.327 | +1.673 | 10.15 | 1.34 |
| Ti2 | 1 | 0.327 0.903 0.331 | 12 | 10.334 | +1.666 | 9.98 | 1.34 |
| Ti3 | 1 | 0.326 0.540 0.523 | 12 | 10.336 | +1.664 | 9.96 | 1.33 |
| Ti4 | 1 | 0.827 0.721 0.426 | 12 | 10.345 | +1.655 | 9.85 | 1.33 |
| Ti5 | 1 | 0.825 0.922 0.649 | 12 | 10.343 | +1.657 | 9.99 | 1.34 |
| Ti6 | 1 | 0.326 0.751 0.754 | 12 | 10.333 | +1.667 | 10.12 | 1.34 |
| Si1 | 1 | 0.829 0.302 0.111 | 4 | 1.939 | +2.061 | 8.95 | 1.29 |
| Si2 | 1 | 0.827 0.497 0.199 | 4 | 1.942 | +2.058 | 9.16 | 1.30 |
| Si3 | 1 | 0.827 0.082 0.234 | 4 | 1.942 | +2.058 | 8.77 | 1.28 |
| Si4 | 1 | 0.326 0.287 0.455 | 4 | 1.597 | +2.403 | 7.53 | 1.22 |
| Si5 | 1 | 0.325 0.105 0.558 | 4 | 1.537 | +2.463 | 6.76 | 1.17 |
| Si6 | 1 | 0.333 0.306 0.786 | 4 | 1.233 | +2.767 | 5.53 | 1.10 |
| Si7 | 1 | 0.330 0.488 0.846 | 4 | 1.592 | +2.408 | 7.42 | 1.21 |
| Si8 | 1 | 0.330 0.904 0.985 | 4 | 1.937 | +2.063 | 8.90 | 1.29 |
| Si9 | 1 | 0.332 0.139 0.900 | 4 | 1.584 | +2.416 | 7.42 | 1.21 |
| Se1 | 1 | 0.829 0.562 0.095 | 6 | 6.934 | -0.934 | 32.57 | 1.98 |
| Se2 | 1 | 0.328 0.737 0.334 | 6 | 6.832 | -0.832 | 29.74 | 1.92 |
| Se3 | 1 | 0.828 0.924 0.238 | 6 | 7.008 | -1.008 | 30.55 | 1.94 |
| Se4 | 1 | 0.329 0.353 0.046 | 6 | 6.990 | -0.990 | 33.78 | 2.01 |
| Se5 | 1 | 0.326 0.530 0.260 | 6 | 6.985 | -0.985 | 35.18 | 2.03 |
| Se6 | 1 | 0.328 0.757 0.159 | 6 | 6.781 | -0.781 | 31.90 | 1.97 |
| Se7 | 1 | 0.829 0.933 0.048 | 6 | 7.027 | -1.027 | 32.19 | 1.97 |
| Se8 | 1 | 0.327 0.114 0.297 | 6 | 7.010 | -1.010 | 34.23 | 2.01 |
| Se9 | 1 | 0.828 0.335 0.210 | 6 | 7.075 | -1.075 | 31.92 | 1.97 |
| Se10 | 1 | 0.829 0.138 0.130 | 6 | 7.039 | -1.039 | 33.65 | 2.00 |
| Se11 | 1 | 0.827 0.553 0.429 | 6 | 6.842 | -0.842 | 30.62 | 1.94 |
| Se12 | 1 | 0.826 0.757 0.657 | 6 | 6.821 | -0.821 | 28.96 | 1.91 |
| Se13 | 1 | 0.326 0.950 0.555 | 6 | 7.037 | -1.037 | 31.40 | 1.96 |
| Se14 | 1 | 0.827 0.312 0.386 | 6 | 7.067 | -1.067 | 37.64 | 2.08 |
| Se15 | 1 | 0.825 0.541 0.600 | 6 | 6.711 | -0.711 | 31.22 | 1.95 |
| Se16 | 1 | 0.325 0.728 0.506 | 6 | 6.844 | -0.844 | 28.60 | 1.90 |
| Se17 | 1 | 0.826 0.918 0.408 | 6 | 6.874 | -0.874 | 32.66 | 1.98 |
| Se18 | 1 | 0.825 0.132 0.621 | 6 | 7.073 | -1.073 | 34.60 | 2.02 |
| Se19 | 1 | 0.326 0.362 0.536 | 6 | 6.976 | -0.976 | 32.87 | 1.99 |
| Se20 | 1 | 0.327 0.577 0.748 | 6 | 6.922 | -0.922 | 31.37 | 1.96 |
| Se21 | 1 | 0.330 0.746 0.990 | 6 | 7.006 | -1.006 | 33.03 | 1.99 |
| Se22 | 1 | 0.332 0.986 0.884 | 6 | 7.027 | -1.027 | 35.15 | 2.03 |
| Se23 | 1 | 0.833 0.327 0.718 | 6 | 7.116 | -1.116 | 38.79 | 2.10 |
| Se24 | 1 | 0.829 0.506 0.911 | 6 | 7.061 | -1.061 | 37.39 | 2.07 |
| Se25 | 1 | 0.825 0.754 0.830 | 6 | 6.762 | -0.762 | 33.48 | 2.00 |
| Se26 | 1 | 0.324 0.941 0.726 | 6 | 6.884 | -0.884 | 33.35 | 2.00 |
| Se27 | 1 | 0.831 0.183 0.955 | 6 | 7.065 | -1.065 | 35.67 | 2.04 |
| O1 | 1 | 0.326 0.172 0.488 | 6 | 7.631 | -1.631 | 19.34 | 1.67 |
| O2 | 1 | 0.331 0.377 0.836 | 6 | 7.647 | -1.647 | 17.43 | 1.61 |
| O3 | 1 | 0.333 0.198 0.827 | 6 | 7.633 | -1.633 | 19.31 | 1.66 |

For an error bar the charges were found again in r²SCAN with lighter settings: 500 eV, a 4×1×1 mesh, a grid of 48×180×256 points and no rVV10.

```
* Integrated atomic properties
# Integrable properties 1 to 4
# Id   cp   ncp   Name  Z   mult     Volume            Pop             Lap          electrons
  1    1    1      O    8   --   1.30003066E+02  9.73544367E+00 -5.32700439E-01  7.62350059E+00
  2    2    2      O    8   --   1.17255584E+02  9.90057849E+00  4.12268812E-01  7.64125040E+00
  3    3    3      O    8   --   1.29767852E+02  9.60861504E+00 -3.60695553E-01  7.62489192E+00
  4    4    4      Si   14  --   6.02645950E+01  1.14830279E+01  6.10319737E-01  1.93894392E+00
  5    5    5      Si   14  --   6.18201515E+01  1.17209479E+01 -6.40144956E-02  1.94328742E+00
  6    6    6      Si   14  --   5.88410839E+01  1.22601628E+01 -2.63759802E-01  1.93560975E+00
  7    7    7      Si   14  --   5.06954481E+01  1.11190313E+01  1.88573261E-01  1.59278261E+00
  8    8    8      Si   14  --   4.57244853E+01  1.16174684E+01  1.88471141E-01  1.53896914E+00
  9    9    9      Si   14  --   3.76233125E+01  1.34539222E+01 -4.81025006E-01  1.23652958E+00
  10   10   10     Si   14  --   5.00400352E+01  1.13659919E+01  6.00832579E-01  1.58966668E+00
  11   11   11     Si   14  --   5.98579405E+01  1.20488379E+01  1.32442441E-01  1.93249974E+00
  12   12   12     Si   14  --   5.02458132E+01  1.16640150E+01 -6.64295758E-01  1.58390690E+00
  13   13   13     Ti   22  --   6.86220186E+01  1.94759472E+01 -4.39058632E-01  1.03227296E+01
  14   14   14     Ti   22  --   6.74583721E+01  1.93511220E+01  9.55379575E-02  1.03306504E+01
  15   15   15     Ti   22  --   6.73840125E+01  2.00654673E+01  2.43860078E-01  1.03345227E+01
  16   16   16     Ti   22  --   6.65381169E+01  2.00751585E+01 -3.06808616E-01  1.03426593E+01
  17   17   17     Ti   22  --   6.74704851E+01  2.01273178E+01 -3.43044073E-01  1.03403379E+01
  18   18   18     Ti   22  --   6.83620175E+01  2.12430333E+01 -9.61604362E-01  1.03294969E+01
  19   19   19     Se   34  --   2.19611370E+02  3.48931846E+01  6.98740830E-01  6.92761640E+00
  20   20   20     Se   34  --   2.00622260E+02  3.32164923E+01  6.47155041E-01  6.83353360E+00
  21   21   21     Se   34  --   2.06204470E+02  3.37952366E+01  8.76099021E-01  7.01169725E+00
  22   22   22     Se   34  --   2.28527962E+02  3.34199766E+01 -7.21016023E-02  6.99727517E+00
  23   23   23     Se   34  --   2.37763287E+02  3.33660534E+01 -2.25347712E-01  6.99175188E+00
  24   24   24     Se   34  --   2.15157285E+02  3.51566313E+01 -1.40241464E+00  6.78040051E+00
  25   25   25     Se   34  --   2.17726100E+02  3.41345786E+01  1.20046641E-01  7.03761188E+00
  26   26   26     Se   34  --   2.31693446E+02  3.36654523E+01  1.93514437E-01  7.01849711E+00
  27   27   27     Se   34  --   2.15091069E+02  3.37222591E+01  2.07179811E-01  7.06908995E+00
  28   28   28     Se   34  --   2.26748524E+02  3.77304168E+01 -3.07006503E-01  7.03303063E+00
  29   29   29     Se   34  --   2.06622321E+02  3.32831417E+01  8.34247274E-01  6.84369649E+00
  30   30   30     Se   34  --   1.95403047E+02  3.33357450E+01  4.07069474E-01  6.82239147E+00
  31   31   31     Se   34  --   2.11802406E+02  3.55366406E+01  8.74905527E-01  7.03675995E+00
  32   32   32     Se   34  --   2.54145640E+02  3.41093119E+01  4.96810331E-01  7.07603718E+00
  33   33   33     Se   34  --   2.10399300E+02  3.30816028E+01 -3.57627733E-01  6.70885912E+00
  34   34   34     Se   34  --   1.92957356E+02  3.32480811E+01 -1.53050874E+00  6.84466190E+00
  35   35   35     Se   34  --   2.20214465E+02  3.32417109E+01 -8.93868159E-01  6.87460813E+00
  36   36   36     Se   34  --   2.34115977E+02  3.38316778E+01  4.71042615E-01  7.07898488E+00
  37   37   37     Se   34  --   2.21930432E+02  3.34495031E+01  3.15513371E-02  6.97517024E+00
  38   38   38     Se   34  --   2.11609756E+02  3.34113785E+01  1.20408093E+00  6.91990867E+00
  39   39   39     Se   34  --   2.22787156E+02  3.33967463E+01  6.75273427E-01  7.00791351E+00
  40   40   40     Se   34  --   2.37012428E+02  3.35194291E+01  2.99639579E-01  7.02169864E+00
  41   41   41     Se   34  --   2.61700226E+02  3.46619873E+01  6.15276273E-01  7.11804143E+00
  42   42   42     Se   34  --   2.52581409E+02  3.51680742E+01 -3.13731545E-01  7.06991538E+00
  43   43   43     Se   34  --   2.25896785E+02  3.31299833E+01  1.42758373E-01  6.76239027E+00
  44   44   44     Se   34  --   2.24702239E+02  3.35051004E+01 -1.28462156E+00  6.88481056E+00
  45   45   45     Se   34  --   2.40928745E+02  3.37299641E+01 -4.63461997E-01  7.07141541E+00
------------------------------------------------------------------------------------------------
  Sum                            7.28192985E+03  1.17305645E+03 -5.29398747E-12  2.88000003E+02
```

critic2 took 8.0 s, reading the grids included, with 16 threads (Intel(R) Xeon(R) Processor).

Then they were found with those settings in the hybrid HSE06.

```
       N       E                     dE             d eps       ncg     rms          rms(c)
DAV:   1    -0.310531072294E+03   -0.31053E+03   -0.70297E+00  1648   0.169E+01    0.361E+00
DAV:   2    -0.310337056979E+03    0.19402E+00   -0.90938E-01  2032   0.605E+00    0.225E+00
DAV:   3    -0.310373241930E+03   -0.36185E-01   -0.25289E-01  2144   0.302E+00    0.193E+00
DAV:   4    -0.310346575063E+03    0.26667E-01   -0.44642E-02  1952   0.110E+00    0.140E+00
DAV:   5    -0.310339630350E+03    0.69447E-02   -0.34116E-02  1984   0.867E-01    0.104E+00
DAV:   6    -0.310339665022E+03   -0.34672E-04   -0.10965E-02  1856   0.420E-01    0.790E-01
DAV:   7    -0.310337678728E+03    0.19863E-02   -0.14223E-03  1152   0.439E-01    0.588E-01
DAV:   8    -0.310337734379E+03   -0.55651E-04   -0.32483E-03  1264   0.212E-01    0.449E-01
DAV:   9    -0.310337354501E+03    0.37988E-03   -0.35866E-04   864   0.209E-01    0.330E-01
DAV:  10    -0.310337275070E+03    0.79432E-04   -0.49150E-04   864   0.160E-01    0.246E-01
DAV:  11    -0.310337221419E+03    0.53651E-04   -0.34903E-04   864   0.198E-01    0.184E-01
DAV:  12    -0.310337207079E+03    0.14340E-04   -0.35232E-04   816   0.141E-01    0.138E-01
DAV:  13    -0.310337209170E+03   -0.20910E-05   -0.24754E-04   720   0.155E-01    0.102E-01
DAV:  14    -0.310337214390E+03   -0.52204E-05   -0.20899E-04   720   0.126E-01
   1 F= -.31033721E+03 E0= -.31033721E+03  d E =-.106438E-49
```

```
* Integrated atomic properties
# Integrable properties 1 to 4
# Id   cp   ncp   Name  Z   mult     Volume            Pop             Lap          electrons
  1    1    1      O    8   --   1.30177543E+02  9.73750434E+00 -5.03873754E-01  7.62591139E+00
  2    2    2      O    8   --   1.17191836E+02  9.90087317E+00  3.47456357E-01  7.64082509E+00
  3    3    3      O    8   --   1.29806328E+02  9.60888455E+00 -3.67063672E-01  7.62442323E+00
  4    4    4      Si   14  --   6.02701660E+01  1.14933271E+01  6.81107690E-01  1.94914349E+00
  5    5    5      Si   14  --   6.17757079E+01  1.17314291E+01 -4.81874437E-02  1.95375494E+00
  6    6    6      Si   14  --   5.87878204E+01  1.22700042E+01 -1.73081462E-01  1.94554229E+00
  7    7    7      Si   14  --   5.08629924E+01  1.11358577E+01  1.44758012E-01  1.60927952E+00
  8    8    8      Si   14  --   4.57477322E+01  1.16268965E+01  1.76402224E-01  1.54834661E+00
  9    9    9      Si   14  --   3.79769712E+01  1.34732084E+01 -4.21620622E-01  1.25513879E+00
  10   10   10     Si   14  --   5.01430597E+01  1.13803113E+01  6.22054478E-01  1.60349684E+00
  11   11   11     Si   14  --   5.97690286E+01  1.20582828E+01  1.76539047E-01  1.94195391E+00
  12   12   12     Si   14  --   5.02539264E+01  1.16742866E+01 -5.60983879E-01  1.59389078E+00
  13   13   13     Ti   22  --   6.85619464E+01  1.94267266E+01 -4.57169191E-01  1.02745422E+01
  14   14   14     Ti   22  --   6.73266189E+01  1.93028880E+01  8.44184042E-02  1.02831321E+01
  15   15   15     Ti   22  --   6.74109749E+01  2.00219118E+01  2.40597119E-01  1.02913014E+01
  16   16   16     Ti   22  --   6.64688477E+01  2.00317244E+01 -3.34574068E-01  1.02993744E+01
  17   17   17     Ti   22  --   6.73619820E+01  2.00806148E+01 -3.34135186E-01  1.02942618E+01
  18   18   18     Ti   22  --   6.83938918E+01  2.11998877E+01 -9.47262522E-01  1.02866329E+01
  19   19   19     Se   34  --   2.19575252E+02  3.48994327E+01  6.80465999E-01  6.93403654E+00
  20   20   20     Se   34  --   2.00394606E+02  3.32316930E+01  6.78108780E-01  6.84919621E+00
  21   21   21     Se   34  --   2.05923584E+02  3.37979809E+01  7.62822890E-01  7.01531555E+00
  22   22   22     Se   34  --   2.28514886E+02  3.34143607E+01 -4.15332783E-02  6.99155196E+00
  23   23   23     Se   34  --   2.38029594E+02  3.33669975E+01 -1.81614685E-01  6.99314507E+00
  24   24   24     Se   34  --   2.15557568E+02  3.51827845E+01 -1.41346744E+00  6.80668316E+00
  25   25   25     Se   34  --   2.17648076E+02  3.41344240E+01  1.55294591E-01  7.03798906E+00
  26   26   26     Se   34  --   2.31542426E+02  3.36622097E+01  1.86764753E-01  7.01614869E+00
  27   27   27     Se   34  --   2.15141137E+02  3.37178284E+01  1.59655046E-01  7.06513434E+00
  28   28   28     Se   34  --   2.26820992E+02  3.77248458E+01 -2.60984774E-01  7.02817170E+00
  29   29   29     Se   34  --   2.06479489E+02  3.32986300E+01  7.53555905E-01  6.85922568E+00
  30   30   30     Se   34  --   1.95196950E+02  3.33493708E+01  3.68001953E-01  6.83585894E+00
  31   31   31     Se   34  --   2.11583027E+02  3.55415936E+01  8.71555465E-01  7.04232044E+00
  32   32   32     Se   34  --   2.54215536E+02  3.41061171E+01  4.77726323E-01  7.07264744E+00
  33   33   33     Se   34  --   2.10852714E+02  3.31120663E+01 -3.63983723E-01  6.73860561E+00
  34   34   34     Se   34  --   1.92894530E+02  3.32693154E+01 -1.44996527E+00  6.86581294E+00
  35   35   35     Se   34  --   2.20129217E+02  3.32576475E+01 -8.84442006E-01  6.89119443E+00
  36   36   36     Se   34  --   2.33911374E+02  3.38239979E+01  4.82891561E-01  7.07187756E+00
  37   37   37     Se   34  --   2.22170899E+02  3.34610233E+01  9.20498740E-02  6.98593984E+00
  38   38   38     Se   34  --   2.11800164E+02  3.34222975E+01  1.23590799E+00  6.93000677E+00
  39   39   39     Se   34  --   2.22474850E+02  3.33958504E+01  6.00339969E-01  7.00748589E+00
  40   40   40     Se   34  --   2.36859551E+02  3.35116910E+01  2.06149183E-01  7.01381423E+00
  41   41   41     Se   34  --   2.61315161E+02  3.46490676E+01  5.52457854E-01  7.10357696E+00
  42   42   42     Se   34  --   2.52699455E+02  3.51667135E+01 -2.93377039E-01  7.06737104E+00
  43   43   43     Se   34  --   2.26413332E+02  3.31593945E+01  1.74527033E-01  6.79116608E+00
  44   44   44     Se   34  --   2.24544133E+02  3.35219939E+01 -1.32622661E+00  6.90179032E+00
  45   45   45     Se   34  --   2.40953971E+02  3.37221627E+01 -5.48061878E-01  7.06298491E+00
------------------------------------------------------------------------------------------------
  Sum                            7.28192985E+03  1.17305611E+03 -6.57940369E-12  2.88000003E+02
```

The error bar is the root of the sum of the squares of the two changes in each element's mean. It covers the settings and the choice between these two functionals, and not the choice of how to divide space.

| Element | First run (e) | Lighter settings (e) | HSE06 (e) | ± |
| --- | --- | --- | --- | --- |
| Ti | +1.663 | +1.667 | +1.712 | 0.045 |
| Si | +2.300 | +2.301 | +2.289 | 0.012 |
| Se | -0.954 | -0.956 | -0.962 | 0.006 |
| O | -1.637 | -1.630 | -1.630 | 0.007 |

Hirshfeld's rule divides space otherwise. It shares the density at each point among the atoms in proportion to their free, neutral densities, and usually gives smaller charges. Here it was applied to the smooth valence density of the first run.

```
* Integrated atomic properties
# Integrable properties 1 to 4
# Id   cp   ncp   Name  Z   mult     Volume            Pop             Lap          electrons
  1    1    1      O    8   --   7.03218220E+01  8.28178354E+00 -2.93487782E+00  6.25686960E+00
  2    2    2      O    8   --   6.35208198E+01  8.26934511E+00 -2.97219366E+00  6.25912071E+00
  3    3    3      O    8   --   6.96350228E+01  8.29139231E+00 -2.94832458E+00  6.25892550E+00
  4    4    4      Si   14  --   1.34970199E+02  1.36992166E+01  1.82024487E+00  3.79542625E+00
  5    5    5      Si   14  --   1.37231804E+02  1.35706043E+01  1.79207984E+00  3.77988615E+00
  6    6    6      Si   14  --   1.30716645E+02  1.38396631E+01  1.75572465E+00  3.78982676E+00
  7    7    7      Si   14  --   1.44720879E+02  1.35129766E+01  2.79189119E+00  3.72309831E+00
  8    8    8      Si   14  --   1.37651578E+02  1.34049122E+01  2.77955671E+00  3.70209211E+00
  9    9    9      Si   14  --   1.48744396E+02  1.37277409E+01  3.83622795E+00  3.64296513E+00
  10   10   10     Si   14  --   1.40733489E+02  1.36850851E+01  2.80034984E+00  3.71561986E+00
  11   11   11     Si   14  --   1.32438527E+02  1.40832696E+01  1.76070504E+00  3.78128726E+00
  12   12   12     Si   14  --   1.45347110E+02  1.53787365E+01  2.84041679E+00  3.70892952E+00
  13   13   13     Ti   22  --   1.45077181E+02  2.18436137E+01  1.88829036E+00  1.17546635E+01
  14   14   14     Ti   22  --   1.38467844E+02  2.26301134E+01  1.79226111E+00  1.17489330E+01
  15   15   15     Ti   22  --   1.40463678E+02  2.10091966E+01  1.85093008E+00  1.17549159E+01
  16   16   16     Ti   22  --   1.31242243E+02  2.09157891E+01  1.76333576E+00  1.17479092E+01
  17   17   17     Ti   22  --   1.39382468E+02  2.13454912E+01  1.79905017E+00  1.17542873E+01
  18   18   18     Ti   22  --   1.41333898E+02  2.15797728E+01  1.83600485E+00  1.17486397E+01
  19   19   19     Se   34  --   1.83108550E+02  3.27573670E+01 -8.81115038E-01  6.14040770E+00
  20   20   20     Se   34  --   1.68648763E+02  3.38248655E+01 -8.72196364E-01  6.12543230E+00
  21   21   21     Se   34  --   1.70053601E+02  3.34020327E+01 -9.92512525E-01  6.10057906E+00
  22   22   22     Se   34  --   1.91052663E+02  3.29320703E+01 -8.74869558E-01  6.09023158E+00
  23   23   23     Se   34  --   1.97351521E+02  3.26171674E+01 -8.94534592E-01  6.08295053E+00
  24   24   24     Se   34  --   1.80532249E+02  3.29620484E+01 -7.37401773E-01  6.18965365E+00
  25   25   25     Se   34  --   1.80551341E+02  3.26161295E+01 -1.02918214E+00  6.04355943E+00
  26   26   26     Se   34  --   1.93165103E+02  3.31912558E+01 -1.01216231E+00  6.03241309E+00
  27   27   27     Se   34  --   1.78256276E+02  3.29728665E+01 -9.44796129E-01  6.11522911E+00
  28   28   28     Se   34  --   1.89874584E+02  3.29062400E+01 -8.99215725E-01  6.10535756E+00
  29   29   29     Se   34  --   1.73019971E+02  3.25988645E+01 -8.79513412E-01  6.14321182E+00
  30   30   30     Se   34  --   1.62609451E+02  3.25662098E+01 -8.62527632E-01  6.12444849E+00
  31   31   31     Se   34  --   1.71597459E+02  3.25181293E+01 -1.00022972E+00  6.09749973E+00
  32   32   32     Se   34  --   2.06536156E+02  3.25591020E+01 -8.90801018E-01  6.11798619E+00
  33   33   33     Se   34  --   1.80509436E+02  3.32847971E+01 -6.90122878E-01  6.15238172E+00
  34   34   34     Se   34  --   1.60483133E+02  3.29718415E+01 -9.08327048E-01  6.12513670E+00
  35   35   35     Se   34  --   1.81585030E+02  3.25796033E+01 -8.89706723E-01  6.15167640E+00
  36   36   36     Se   34  --   1.93873240E+02  3.24638758E+01 -1.01732054E+00  6.03862732E+00
  37   37   37     Se   34  --   1.81683853E+02  3.26955843E+01 -8.80067223E-01  6.15782627E+00
  38   38   38     Se   34  --   1.75652414E+02  3.26917964E+01 -8.38018978E-01  6.13547131E+00
  39   39   39     Se   34  --   1.85396326E+02  3.49329236E+01 -9.88674993E-01  6.09688179E+00
  40   40   40     Se   34  --   1.97916832E+02  5.04137210E+01 -9.25707235E-01  6.06579463E+00
  41   41   41     Se   34  --   2.08317628E+02  3.27738388E+01 -8.99347115E-01  6.09768785E+00
  42   42   42     Se   34  --   2.06168216E+02  3.28321501E+01 -8.96548457E-01  6.11304428E+00
  43   43   43     Se   34  --   1.90444530E+02  3.26778724E+01 -7.31859175E-01  6.17892271E+00
  44   44   44     Se   34  --   1.86295702E+02  3.26748001E+01 -9.06752661E-01  6.15459002E+00
  45   45   45     Se   34  --   1.95246219E+02  3.27934425E+01 -9.08162201E-01  6.09960307E+00
------------------------------------------------------------------------------------------------
  Sum                            7.28192985E+03  1.18527930E+03  4.36757297E-11  2.88000000E+02
```

critic2 took 23.1 s, reading the grids included, with 16 threads (AMD EPYC).

| Element | Valence | Mean N | Hirshfeld charge (e) | Bader charge (e) |
| --- | --- | --- | --- | --- |
| Ti | 12 | 11.752 | +0.248 | +1.663 |
| Si | 4 | 3.738 | +0.262 | +2.300 |
| Se | 6 | 6.114 | -0.114 | -0.954 |
| O | 6 | 6.258 | -0.258 | -1.637 |

The nominal charges are oxidation states that were assumed with the composition, and not calculated, so they need not be this structure's. Against them the mean Bader charges are Ti +1.66 for +4 (42%), Si +2.30 for +4 (57%), Se -0.95 for -2 (48%) and O -1.64 for -2 (82%).

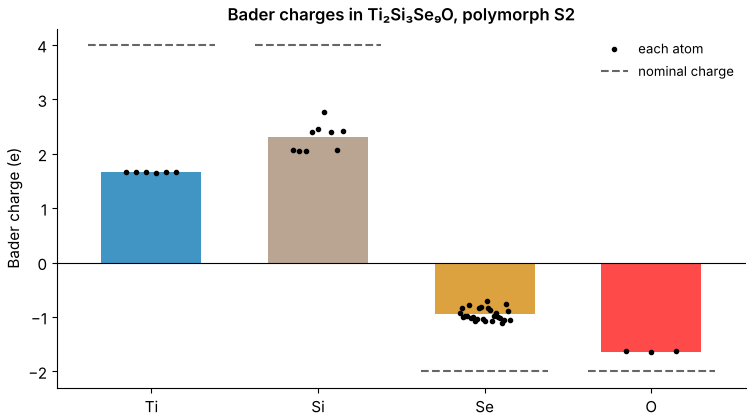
The Bader charge of each atom (dots) and each element's mean (bars), with the assumed nominal charges (dashed).

Neighbours are pairs with no third atom in the sphere that they span, and within 1.2 times either atom's nearest distance, with each distance scaled by the two covalent radii. A contact with under a fifth of the density of the densest one between the same elements is left out, as is one whose line dips twice. Along each pair's straight line the density of all electrons was interpolated, and its least value found. That lies close to the bond critical point of an unbent bond. It is low where closed shells touch, and higher where electrons are shared. Its place divides the distance into two radii.

| Pair | Distance (Å) | In the cell | Least density (e/Å³) | First radius (Å) | Second radius (Å) |
| --- | --- | --- | --- | --- | --- |
| Si5–O1 | 1.615 | 1 | 1.071 | 0.68 | 0.94 |
| Si6–O2 | 1.620 | 1 | 1.051 | 0.68 | 0.94 |
| Si9–O3 | 1.626 | 1 | 1.040 | 0.68 | 0.94 |
| Si6–O3 | 1.637 | 1 | 1.010 | 0.67 | 0.97 |
| Si7–O2 | 1.650 | 1 | 0.970 | 0.68 | 0.97 |
| Si4–O1 | 1.666 | 1 | 0.936 | 0.68 | 0.98 |
| Si4–Se19 | 2.229 | 1 | 0.688 | 0.80 | 1.43 |
| Si3–Se10 | 2.238 | 1 | 0.666 | 0.81 | 1.43 |
| Si5–Se13 | 2.241 | 1 | 0.685 | 0.81 | 1.43 |
| Si8–Se21 | 2.241 | 1 | 0.677 | 0.83 | 1.41 |
| Si7–Se20 | 2.244 | 1 | 0.676 | 0.81 | 1.44 |
| Si1–Se9 | 2.247 | 1 | 0.661 | 0.81 | 1.44 |
| Si2–Se1 | 2.251 | 1 | 0.654 | 0.83 | 1.42 |
| Si3–Se3 | 2.254 | 1 | 0.662 | 0.81 | 1.44 |
| Si8–Se22 | 2.258 | 1 | 0.654 | 0.81 | 1.45 |
| Si6–Se23 | 2.284 | 2 | 0.644 | 0.82 | 1.46 |
| Si9–Se22 | 2.287 | 1 | 0.631 | 0.82 | 1.46 |
| Si2–Se9 | 2.296 | 1 | 0.607 | 0.83 | 1.47 |
| Si9–Se27 | 2.297 | 1 | 0.624 | 0.83 | 1.47 |
| Si9–Se27 | 2.298 | 1 | 0.624 | 0.83 | 1.47 |
| Si4–Se14 | 2.303 | 2 | 0.619 | 0.83 | 1.47 |
| Si1–Se4 | 2.304 | 2 | 0.617 | 0.85 | 1.45 |
| Si7–Se24 | 2.307 | 1 | 0.616 | 0.83 | 1.48 |
| Si7–Se24 | 2.308 | 1 | 0.616 | 0.83 | 1.48 |
| Si1–Se10 | 2.309 | 1 | 0.600 | 0.83 | 1.48 |
| Si2–Se5 | 2.312 | 2 | 0.607 | 0.86 | 1.46 |
| Si5–Se18 | 2.315 | 2 | 0.607 | 0.83 | 1.48 |
| Si3–Se8 | 2.331 | 2 | 0.589 | 0.86 | 1.47 |
| Si8–Se7 | 2.331 | 1 | 0.586 | 0.86 | 1.47 |
| Si8–Se7 | 2.332 | 1 | 0.586 | 0.86 | 1.47 |
| Ti5–Se12 | 2.348 | 1 | 0.615 | 1.10 | 1.24 |
| Ti2–Se2 | 2.369 | 1 | 0.594 | 1.09 | 1.28 |
| Ti4–Se11 | 2.401 | 1 | 0.557 | 1.10 | 1.30 |
| Ti1–Se6 | 2.421 | 2 | 0.523 | 1.11 | 1.31 |
| Ti6–Se25 | 2.427 | 1 | 0.518 | 1.12 | 1.31 |
| Ti6–Se25 | 2.429 | 1 | 0.516 | 1.12 | 1.31 |
| Ti3–Se15 | 2.433 | 1 | 0.512 | 1.12 | 1.31 |
| Ti3–Se15 | 2.434 | 1 | 0.511 | 1.12 | 1.31 |
| Ti1–Se1 | 2.460 | 1 | 0.488 | 1.11 | 1.35 |
| Ti2–Se17 | 2.466 | 1 | 0.483 | 1.13 | 1.33 |
| Ti2–Se17 | 2.467 | 1 | 0.482 | 1.13 | 1.33 |
| Ti5–Se26 | 2.473 | 2 | 0.476 | 1.14 | 1.34 |
| Ti4–Se16 | 2.483 | 1 | 0.468 | 1.14 | 1.34 |
| Ti4–Se16 | 2.484 | 1 | 0.467 | 1.14 | 1.34 |
| Ti6–Se20 | 2.513 | 1 | 0.440 | 1.13 | 1.38 |
| Ti3–Se19 | 2.518 | 1 | 0.414 | 1.13 | 1.38 |
| Ti4–Se2 | 2.638 | 2 | 0.335 | 1.19 | 1.45 |
| Ti3–Se16 | 2.653 | 1 | 0.320 | 1.19 | 1.46 |
| Ti2–Se3 | 2.654 | 1 | 0.337 | 1.19 | 1.46 |
| Ti2–Se3 | 2.655 | 1 | 0.337 | 1.19 | 1.46 |
| Ti3–Se11 | 2.671 | 1 | 0.316 | 1.20 | 1.47 |
| Ti3–Se11 | 2.672 | 1 | 0.315 | 1.20 | 1.47 |
| Ti5–Se13 | 2.673 | 1 | 0.323 | 1.18 | 1.50 |
| Ti5–Se13 | 2.674 | 1 | 0.322 | 1.18 | 1.50 |
| Ti6–Se26 | 2.681 | 1 | 0.303 | 1.21 | 1.47 |
| Ti6–Se12 | 2.716 | 1 | 0.286 | 1.22 | 1.49 |
| Ti6–Se12 | 2.721 | 1 | 0.283 | 1.22 | 1.50 |
| Ti1–Se21 | 2.724 | 2 | 0.295 | 1.20 | 1.53 |
| Ti4–Se17 | 2.794 | 1 | 0.246 | 1.26 | 1.54 |
| Ti1–Se7 | 2.820 | 1 | 0.235 | 1.24 | 1.58 |
| Ti5–Se18 | 2.957 | 1 | 0.182 | 1.30 | 1.66 |
| Ti2–Se8 | 2.991 | 1 | 0.170 | 1.29 | 1.70 |

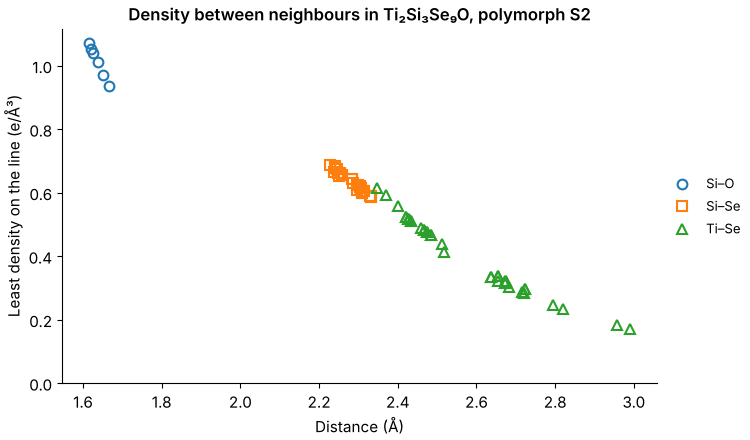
The least electron density on the straight line between each pair of neighbours, against their distance.

This is the density in e/Å³ along the densest contact of each pair of elements, against the share of the way from the first atom to the second.

| Share | Si–O, 1.62 Å | Si–Se, 2.23 Å | Ti–Se, 2.35 Å |
| --- | --- | --- | --- |
| 0.15 | 35.8 | 13 | 10.4 |
| 0.20 | 14.9 | 3.62 | 6.99 |
| 0.25 | 5.89 | 1.27 | 3.84 |
| 0.30 | 2.52 | 0.769 | 1.98 |
| 0.35 | 1.38 | 0.69 | 1.09 |
| 0.40 | 1.08 | 0.695 | 0.727 |
| 0.45 | 1.11 | 0.723 | 0.62 |
| 0.50 | 1.3 | 0.772 | 0.635 |
| 0.55 | 1.6 | 0.852 | 0.723 |
| 0.60 | 2.05 | 0.97 | 0.868 |
| 0.65 | 2.67 | 1.17 | 1.08 |
| 0.70 | 3.53 | 1.64 | 1.47 |
| 0.75 | 4.64 | 3.27 | 2.65 |
| 0.80 | 5.94 | 9.9 | 7.64 |
| 0.85 | 8.18 | 35 | 28.7 |

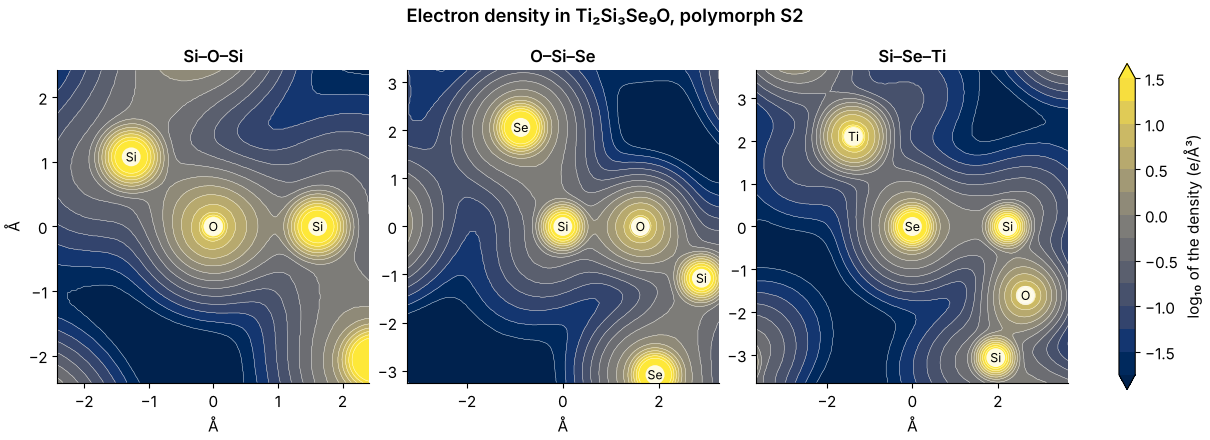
The density of all electrons in planes through Si–O–Si, O–Si–Se and Si–Se–Ti, with contours a quarter of a decade apart. Atoms within 0.35 Å of a plane are labelled.

The electron localisation function, ELF, is near 1 where electrons pair, 0.5 in a uniform gas, and near 0 between closed shells. It was found from the smooth valence orbitals on a grid of 24×90×128 points, so it is only qualitative near a nucleus, and means nothing inside the cores. These are its values along the same lines.

| Share | Si–O | Si–Se | Ti–Se |
| --- | --- | --- | --- |
| 0.25 | 0.31 | 0.76 | 0.77 |
| 0.30 | 0.49 | 0.86 | 0.60 |
| 0.35 | 0.64 | 0.89 | 0.40 |
| 0.40 | 0.74 | 0.90 | 0.31 |
| 0.45 | 0.80 | 0.90 | 0.40 |
| 0.50 | 0.83 | 0.88 | 0.59 |
| 0.55 | 0.84 | 0.87 | 0.76 |
| 0.60 | 0.85 | 0.84 | 0.83 |
| 0.65 | 0.84 | 0.81 | 0.84 |
| 0.70 | 0.81 | 0.75 | 0.82 |
| 0.75 | 0.74 | 0.67 | 0.77 |

| Pair | Mean ELF where the density is least |
| --- | --- |
| Si–O | 0.77 |
| Si–Se | 0.90 |
| Ti–Se | 0.34 |

Only the outer shell of Si counts in this ELF, which raises it beside that element even where a bond is ionic. A high value there doesn't show covalent bonding.

Its maxima above 0.6 that lie over 0.45 Å from every nucleus mark bonding pairs, lone pairs, or the closed outer shell of an anion or a cation. One this close to a heavy atom can lie inside its core. In a void with almost no density the function is unreliable. Those over 0.5 Å beyond the nearest atom's covalent radius aren't listed. This is the highest beside each site.

| Nearest site | ELF | Fractional position | Distance (Å) | Next nearest | Its distance (Å) |
| --- | --- | --- | --- | --- | --- |
| Se24 | 0.94 | 0.833 0.567 0.922 | 0.95 | Si7 | 2.78 |
| Se14 | 0.94 | 0.833 0.378 0.367 | 0.95 | Si4 | 2.72 |
| Se4 | 0.94 | 0.333 0.411 0.039 | 0.82 | Si1 | 2.66 |
| Se8 | 0.94 | 0.333 0.167 0.312 | 0.88 | Si3 | 2.85 |
| Se23 | 0.94 | 0.833 0.278 0.695 | 0.92 | Si6 | 2.72 |
| Se27 | 0.94 | 0.833 0.144 0.992 | 0.87 | Si9 | 2.67 |
| Se22 | 0.94 | 0.542 0.978 0.867 | 0.85 | Si8 | 2.65 |
| Se5 | 0.94 | 0.333 0.589 0.266 | 0.88 | Si2 | 2.76 |
| Se7 | 0.94 | 0.833 0.989 0.062 | 0.91 | Se10 | 2.80 |
| Se18 | 0.94 | 0.833 0.178 0.641 | 0.85 | Si5 | 2.83 |
| Se10 | 0.94 | 0.042 0.122 0.117 | 0.85 | Si3 | 2.58 |
| Se9 | 0.94 | 0.042 0.311 0.227 | 0.89 | Si1 | 2.61 |
| Se21 | 0.93 | 0.333 0.722 0.953 | 0.92 | Si8 | 2.82 |
| Se3 | 0.93 | 0.833 0.900 0.203 | 0.88 | Si3 | 2.82 |
| Se13 | 0.93 | 0.333 0.933 0.516 | 0.92 | Si5 | 2.79 |
| Se20 | 0.93 | 0.333 0.544 0.719 | 0.86 | Si7 | 2.70 |
| Se11 | 0.92 | 0.833 0.522 0.398 | 0.86 | Ti4 | 3.02 |
| Se1 | 0.92 | 0.792 0.522 0.070 | 0.85 | Si2 | 2.71 |
| Si6 | 0.92 | 0.542 0.311 0.766 | 0.85 | Se23 | 1.45 |
| Se16 | 0.92 | 0.333 0.756 0.539 | 0.88 | Se13 | 2.88 |
| Se26 | 0.92 | 0.333 0.967 0.758 | 0.84 | Se22 | 2.77 |
| Se2 | 0.92 | 0.333 0.700 0.305 | 0.90 | Se5 | 2.79 |
| Se19 | 0.92 | 0.250 0.322 0.570 | 0.88 | Si4 | 2.64 |
| Se12 | 0.92 | 0.833 0.711 0.641 | 0.81 | Se15 | 2.75 |
| Se17 | 0.92 | 0.833 0.933 0.445 | 0.87 | Se13 | 2.98 |
| Se15 | 0.91 | 0.833 0.544 0.641 | 0.88 | Se20 | 3.01 |
| Se6 | 0.91 | 0.333 0.778 0.195 | 0.88 | Se2 | 2.92 |
| Se25 | 0.91 | 0.833 0.767 0.867 | 0.85 | Ti6 | 3.04 |
| Si5 | 0.91 | 0.333 0.044 0.555 | 0.89 | Se13 | 1.35 |
| Si4 | 0.91 | 0.125 0.289 0.430 | 0.89 | Se14 | 1.42 |
| Si9 | 0.91 | 0.125 0.156 0.922 | 0.93 | Se27 | 1.37 |
| Si7 | 0.91 | 0.125 0.489 0.875 | 0.96 | Se24 | 1.36 |
| Si1 | 0.90 | 0.625 0.322 0.086 | 0.92 | Se4 | 1.38 |
| Si3 | 0.90 | 0.625 0.100 0.258 | 0.94 | Se8 | 1.39 |
| Si2 | 0.90 | 0.042 0.511 0.219 | 0.92 | Se5 | 1.41 |
| Si8 | 0.90 | 0.125 0.922 0.008 | 0.95 | Se7 | 1.39 |
| O1 | 0.88 | 0.333 0.144 0.469 | 0.63 | Si5 | 1.88 |
| O3 | 0.88 | 0.333 0.167 0.812 | 0.59 | Si9 | 1.84 |
| O2 | 0.87 | 0.375 0.356 0.859 | 0.56 | Si6 | 1.86 |
| Ti6 | 0.85 | 0.417 0.756 0.734 | 0.52 | Se12 | 2.20 |
| Ti5 | 0.85 | 0.833 0.956 0.648 | 0.48 | Se26 | 2.40 |
| Ti4 | 0.85 | 0.833 0.756 0.422 | 0.49 | Se17 | 2.30 |
| Ti2 | 0.85 | 0.417 0.900 0.312 | 0.52 | Se3 | 2.15 |
| Ti1 | 0.85 | 0.917 0.733 0.070 | 0.48 | Se21 | 2.24 |
| Ti3 | 0.85 | 0.208 0.544 0.508 | 0.53 | Se11 | 2.16 |

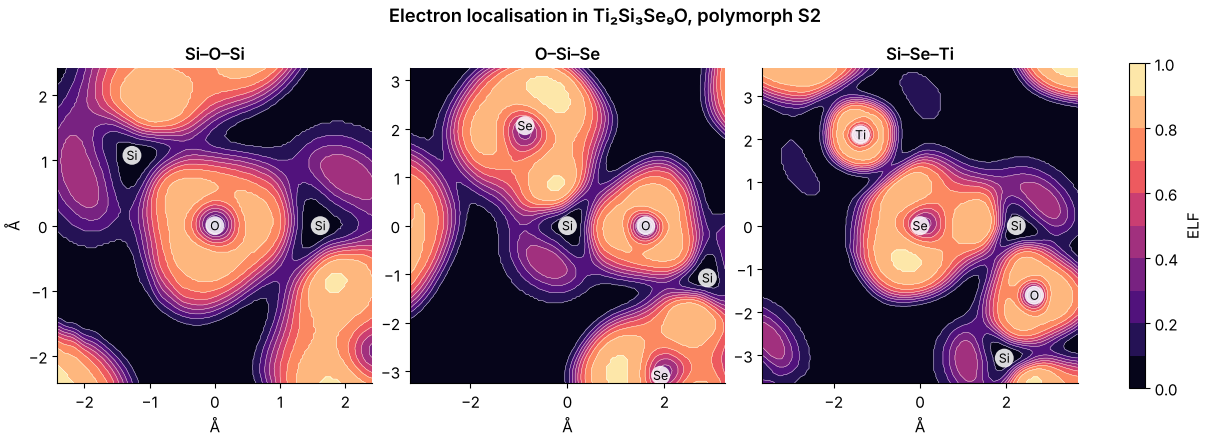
The electron localisation function of the valence electrons in planes through Si–O–Si, O–Si–Se and Si–Se–Ti. Atoms within 0.35 Å of a plane are labelled, and values inside their cores mean nothing. Any specks or ragged edges where the density is low are numerical noise.

VASP averages an electron's electrostatic energy in the smooth density over a small sphere round each nucleus. Between atoms of one element, a lower energy tends to bind the core electrons more tightly. It isn't a core level, which also feels exchange and correlation, and the true shape of the atom's own shells inside its sphere. So calculated core levels can split by more or less. These are VASP's values in eV, with the atoms in order of atomic number.

```
 average (electrostatic) potential at core
       1-122.3907       2-122.0630       3-122.3366       4 -90.3732       5 -90.2493
       6 -90.7120       7 -90.1806       8 -90.6481       9 -90.3689      10 -89.9945
      11 -90.6416      12 -90.5990      13-106.8762      14-107.1376      15-106.5373
      16-106.9047      17-106.8519      18-106.6294      19 -58.8651      20 -59.1910
      21 -59.4814      22 -59.4018      23 -59.2556      24 -58.6657      25 -59.9867
      26 -60.0781      27 -59.2381      28 -59.4881      29 -58.7853      30 -58.8807
      31 -59.3450      32 -59.0805      33 -58.3839      34 -59.0408      35 -59.1656
      36 -59.7934      37 -58.5209      38 -58.4320      39 -59.2451      40 -59.5204
      41 -59.0573      42 -58.8953      43 -58.4453      44 -58.9820      45 -59.4700
```

| Site | Energy at the core (eV) | Below the element's mean (eV) | Madelung potential of the Bader charges (V) | Of the nominal charges (V) |
| --- | --- | --- | --- | --- |
| Ti1 | -106.876 | +0.05 | -11.64 | -27.84 |
| Ti2 | -107.138 | +0.31 | -10.60 | -21.20 |
| Ti3 | -106.537 | -0.29 | -13.91 | -34.35 |
| Ti4 | -106.905 | +0.08 | -11.48 | -25.38 |
| Ti5 | -106.852 | +0.03 | -11.17 | -25.50 |
| Ti6 | -106.629 | -0.19 | -12.76 | -32.59 |
| Si1 | -90.373 | -0.05 | -15.62 | -30.48 |
| Si2 | -90.249 | -0.17 | -15.94 | -31.91 |
| Si3 | -90.712 | +0.29 | -13.96 | -23.96 |
| Si4 | -90.181 | -0.24 | -22.61 | -36.00 |
| Si5 | -90.648 | +0.23 | -21.18 | -30.38 |
| Si6 | -90.369 | -0.05 | -28.93 | -41.99 |
| Si7 | -89.995 | -0.42 | -23.01 | -40.58 |
| Si8 | -90.642 | +0.22 | -13.34 | -26.29 |
| Si9 | -90.599 | +0.18 | -21.07 | -33.55 |
| Se1 | -58.865 | -0.27 | +10.05 | +20.66 |
| Se2 | -59.191 | +0.05 | +8.71 | +23.55 |
| Se3 | -59.481 | +0.34 | +11.84 | +27.25 |
| Se4 | -59.402 | +0.26 | +9.34 | +17.72 |
| Se5 | -59.256 | +0.12 | +9.14 | +17.38 |
| Se6 | -58.666 | -0.47 | +7.70 | +19.86 |
| Se7 | -59.987 | +0.85 | +13.69 | +27.10 |
| Se8 | -60.078 | +0.94 | +12.31 | +27.97 |
| Se9 | -59.238 | +0.10 | +12.85 | +24.84 |
| Se10 | -59.488 | +0.35 | +12.46 | +25.03 |
| Se11 | -58.785 | -0.35 | +8.43 | +20.44 |
| Se12 | -58.881 | -0.26 | +7.19 | +17.35 |
| Se13 | -59.345 | +0.21 | +11.36 | +24.72 |
| Se14 | -59.081 | -0.06 | +9.54 | +17.59 |
| Se15 | -58.384 | -0.75 | +3.64 | +9.15 |
| Se16 | -59.041 | -0.10 | +8.11 | +20.99 |
| Se17 | -59.166 | +0.03 | +9.57 | +26.86 |
| Se18 | -59.793 | +0.66 | +12.37 | +22.98 |
| Se19 | -58.521 | -0.62 | +8.92 | +16.42 |
| Se20 | -58.432 | -0.70 | +8.26 | +12.82 |
| Se21 | -59.245 | +0.11 | +10.82 | +21.42 |
| Se22 | -59.520 | +0.38 | +12.35 | +22.42 |
| Se23 | -59.057 | -0.08 | +9.61 | +12.37 |
| Se24 | -58.895 | -0.24 | +8.81 | +12.84 |
| Se25 | -58.445 | -0.69 | +6.88 | +15.57 |
| Se26 | -58.982 | -0.15 | +9.50 | +22.83 |
| Se27 | -59.470 | +0.33 | +11.90 | +21.04 |
| O1 | -122.391 | +0.13 | +25.31 | +39.34 |
| O2 | -122.063 | -0.20 | +25.26 | +33.62 |
| O3 | -122.337 | +0.07 | +25.22 | +35.46 |

The Madelung potentials are Ewald sums over point charges at the other nuclei. A higher one binds electrons more tightly, but it leaves out the atom's own charge and the shapes of its neighbours, so it need not follow small shifts. Their energy, E = ½ Σ qV, is -10.17 eV per atom with the Bader charges and -35.15 with the nominal ones.

## Thermal expansion and heat capacity of polymorph S2

The phonons here are calculated in the learned interatomic potential that was used for the structure search.

A harmonic crystal doesn't expand. A real one does because its frequencies change with strain, so that straining it can lower the phonons' free energy at the cost of some elastic energy. Two routes are taken. The first expands to first order about the static structure, which gives every direction. The second finds the least of the free energy over several volumes, which also gives the bulk modulus against temperature, but it keeps the static shape of the cell at each volume. Neither includes the change of frequency that the phonons' own amplitudes bring.

### Polymorph S2

The structure (P1, 45 atoms) was taken from DFT and relaxed again in the learned potential, since phonons need a structure at rest in the forces that are used. Its volume went from 23.979 to 23.373 Å³ per atom, a change of −2.5%, and the furthest that an atom moved within the cell was 0.061 Å. The conventional cell is then a = 3.525, b = 14.272 and c = 21.299 Å, with α = 79.0°, β = 90.0° and γ = 90.0°.

The force constants come from moving each of the 45 atoms of the primitive cell by ±0.02 Å along three axes, in a supercell of 1935 atoms whose shortest repeat is 37.7 Å. On a mesh of 20×6×4 wave vectors, which avoids Γ, the frequencies reach 33.14 THz and average 7.01 THz. The lowest is 0.12 THz, so none is imaginary.

The mesh's modes are spread as follows, per atom of the crystal. Each mode is divided among the elements by their shares of its kinetic energy.

| Frequency (THz) | All | O | Si | Ti | Se |
| --- | --- | --- | --- | --- | --- |
| 0.00 to 1.10 | 0.0559 | 0.0011 | 0.0050 | 0.0055 | 0.0443 |
| 1.10 to 2.21 | 0.2884 | 0.0059 | 0.0180 | 0.0186 | 0.2458 |
| 2.21 to 3.31 | 0.4990 | 0.0081 | 0.0304 | 0.0412 | 0.4193 |
| 3.31 to 4.42 | 0.4356 | 0.0060 | 0.0235 | 0.0331 | 0.3730 |
| 4.42 to 5.52 | 0.3442 | 0.0058 | 0.0248 | 0.0224 | 0.2912 |
| 5.52 to 6.63 | 0.1594 | 0.0029 | 0.0035 | 0.0221 | 0.1308 |
| 6.63 to 7.73 | 0.2251 | 0.0370 | 0.0066 | 0.0715 | 0.1100 |
| 7.73 to 8.84 | 0.1257 | 0.0197 | 0.0048 | 0.0614 | 0.0398 |
| 8.84 to 9.94 | 0.1933 | 0.0316 | 0.0240 | 0.0828 | 0.0549 |
| 9.94 to 11.05 | 0.0778 | 0.0005 | 0.0219 | 0.0359 | 0.0195 |
| 11.05 to 12.15 | 0.1160 | 0.0093 | 0.0839 | 0.0013 | 0.0215 |
| 12.15 to 13.26 | 0.1395 | 0.0016 | 0.1138 | 0.0023 | 0.0218 |
| 13.26 to 14.36 | 0.1244 | 0.0026 | 0.1035 | 0.0014 | 0.0169 |
| 14.36 to 15.47 | 0.0667 | 0.0020 | 0.0560 | 0.0003 | 0.0083 |
| 15.47 to 16.57 | 0.0156 | 0.0003 | 0.0131 | 0.0001 | 0.0021 |
| 18.78 to 19.88 | 0.0200 | 0.0038 | 0.0160 | 0.0000 | 0.0002 |
| 19.88 to 20.99 | 0.0378 | 0.0079 | 0.0296 | 0.0000 | 0.0003 |
| 20.99 to 22.09 | 0.0089 | 0.0019 | 0.0069 | 0.0000 | 0.0000 |
| 29.83 to 30.93 | 0.0289 | 0.0221 | 0.0068 | 0.0000 | 0.0000 |
| 30.93 to 32.04 | 0.0310 | 0.0245 | 0.0065 | 0.0000 | 0.0000 |
| 32.04 to 33.14 | 0.0068 | 0.0054 | 0.0014 | 0.0000 | 0.0000 |

#### Heat capacity and entropy

With x = hν/kT, a mode adds k·x²eˣ/(eˣ − 1)² to the heat capacity, k[x/(eˣ − 1) − ln(1 − e⁻ˣ)] to the entropy, and hν/2 + kT ln(1 − e⁻ˣ) to the free energy. These are averaged over the mesh, and given per atom. The mean square frequency is 81.17 THz², which corresponds to a Debye temperature of (h/k)·√(5⟨ν²⟩/3) = 558 K.

| T (K) | Free energy (meV) | Energy (meV) | Entropy (k) | Cv (k) | Cv (J/(g K)) |
| --- | --- | --- | --- | --- | --- |
| 0 | 43.50 | 43.50 | 0.0000 | 0.0000 | 0.0000 |
| 30 | 43.38 | 43.81 | 0.1667 | 0.3741 | 0.0515 |
| 40 | 43.18 | 44.23 | 0.3063 | 0.6068 | 0.0835 |
| 50 | 42.85 | 44.85 | 0.4656 | 0.8264 | 0.1137 |
| 75 | 41.39 | 47.14 | 0.8907 | 1.2785 | 0.1759 |
| 100 | 39.02 | 50.28 | 1.3070 | 1.6156 | 0.2222 |
| 125 | 35.78 | 54.05 | 1.6963 | 1.8717 | 0.2574 |
| 150 | 31.73 | 58.30 | 2.0557 | 2.0688 | 0.2846 |
| 200 | 21.46 | 67.85 | 2.6915 | 2.3420 | 0.3221 |
| 250 | 8.67 | 78.34 | 3.2340 | 2.5143 | 0.3458 |
| 300 | −6.30 | 89.43 | 3.7031 | 2.6285 | 0.3615 |
| 350 | −23.16 | 100.94 | 4.1146 | 2.7077 | 0.3724 |
| 400 | −41.69 | 112.74 | 4.4801 | 2.7646 | 0.3803 |
| 450 | −61.71 | 124.74 | 4.8083 | 2.8069 | 0.3861 |
| 500 | −83.08 | 136.91 | 5.1057 | 2.8389 | 0.3905 |
| 600 | −129.39 | 161.58 | 5.6276 | 2.8835 | 0.3966 |
| 700 | −179.86 | 186.56 | 6.0744 | 2.9121 | 0.4006 |
| 800 | −233.92 | 211.74 | 6.4646 | 2.9315 | 0.4032 |
| 900 | −291.14 | 237.07 | 6.8107 | 2.9452 | 0.4051 |
| 1000 | −351.20 | 262.49 | 7.1215 | 2.9552 | 0.4065 |

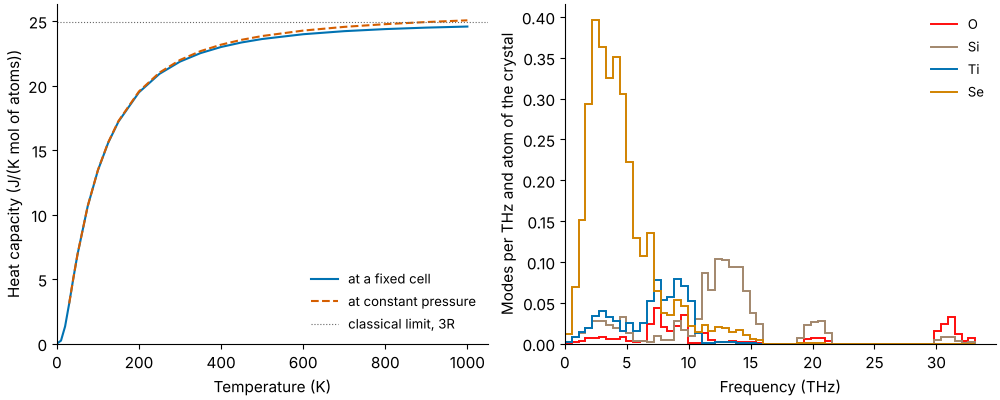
The lattice's heat capacity in S2 (left), and the density of the phonons from which it comes, divided among the elements by their shares of each mode's kinetic energy (right).

#### Stiffness

The cell was strained by ±0.6% in each of the six Voigt directions, with shears as engineering strains, and its atoms were relaxed each time. x, y and z are the Cartesian axes in which the conventional cell's unit vectors are a = (1.000, −0.001, −0.001), b = (0.001, 1.000, 0.000), c = (0.001, 0.191, 0.982). Stresses are in GPa, and positive in tension.

| Strain | xx | yy | zz | yz | xz | xy | Energy (meV/atom) | Largest shift (Å) |
| --- | --- | --- | --- | --- | --- | --- | --- | --- |
| +xx | 0.753 | 0.055 | 0.058 | −0.014 | −0.001 | 0.000 | 0.334 | 0.008 |
| −xx | −0.783 | −0.055 | −0.059 | 0.014 | 0.001 | 0.000 | 0.343 | 0.007 |
| +yy | 0.053 | 0.287 | 0.121 | −0.084 | 0.000 | 0.000 | 0.130 | 0.031 |
| −yy | −0.057 | −0.304 | −0.129 | 0.085 | 0.000 | 0.000 | 0.134 | 0.030 |
| +zz | 0.056 | 0.122 | 0.191 | −0.044 | 0.000 | 0.000 | 0.088 | 0.024 |
| −zz | −0.062 | −0.128 | −0.211 | 0.046 | 0.000 | 0.000 | 0.094 | 0.022 |
| +yz | −0.014 | −0.086 | −0.047 | 0.114 | 0.000 | 0.000 | 0.053 | 0.022 |
| −yz | 0.013 | 0.083 | 0.043 | −0.115 | 0.000 | 0.000 | 0.053 | 0.022 |
| +xz | 0.000 | 0.000 | −0.001 | 0.000 | 0.042 | −0.032 | 0.018 | 0.034 |
| −xz | 0.001 | 0.000 | −0.001 | 0.000 | −0.042 | 0.032 | 0.018 | 0.034 |
| +xy | 0.000 | 0.000 | 0.000 | 0.000 | −0.032 | 0.065 | 0.031 | 0.018 |
| −xy | 0.001 | 0.000 | 0.000 | 0.000 | 0.032 | −0.065 | 0.028 | 0.018 |

Each column of the stiffness is the difference between two such stresses over 0.012. So C₁₁ = (0.753 − (−0.783))/0.012 = 128.1 GPa. Making the matrix symmetric and giving it the relaxed structure's symmetry changes no entry by more than 0.1 GPa.

| C (GPa) | xx | yy | zz | yz | xz | xy |
| --- | --- | --- | --- | --- | --- | --- |
| xx | 128.1 | 9.2 | 9.8 | −2.3 | −0.1 | −0.1 |
| yy | 9.2 | 49.3 | 20.9 | −14.1 | 0.0 | 0.0 |
| zz | 9.8 | 20.9 | 33.5 | −7.5 | 0.0 | 0.0 |
| yz | −2.3 | −14.1 | −7.5 | 19.1 | 0.0 | 0.0 |
| xz | −0.1 | 0.0 | 0.0 | 0.0 | 7.0 | −5.4 |
| xy | −0.1 | 0.0 | 0.0 | 0.0 | −5.4 | 10.8 |

Its least eigenvalue is 3.2 GPa, so it resists every strain. Its inverse is the compliance S, and one over the sum of S's upper left nine entries is the static bulk modulus under even pressure, 22.7 GPa.

#### Grüneisen parameters

The force constants were calculated again in each of the twelve strained cells. A mode with eigenvector e and angular frequency ω then has γᵢ = −⟨e|∂D/∂εᵢ|e⟩/(2ω²) = −∂ln ω/∂εᵢ, where D is the dynamical matrix, and its volume parameter is the mean of γ along x, y and z. The optical modes at Γ are these. Each tensor is given the relaxed structure's symmetry, since a supercell can have less. Modes within 0.005 THz share their mean. No separate long-range electric term is added to the phonons, so the splitting of longitudinal from transverse optical modes is missing at Γ and rough near it.

| Mode | THz | Mostly | γ xx | γ yy | γ zz | γ volume |
| --- | --- | --- | --- | --- | --- | --- |
| 4 | 0.47 | Se 78% | −0.64 | 1.47 | −0.29 | 0.18 |
| 5 | 0.70 | Se 76% | 1.10 | 0.91 | 4.83 | 2.28 |
| 6 | 0.72 | Se 80% | 1.88 | 2.69 | 4.03 | 2.86 |
| 7 | 0.81 | Se 79% | −0.45 | 0.16 | 0.36 | 0.02 |
| 8 | 0.86 | Se 84% | −0.34 | 0.65 | 2.22 | 0.84 |
| 9 | 0.88 | Se 77% | 1.12 | 3.89 | 5.04 | 3.35 |
| 10 | 1.01 | Se 79% | 2.50 | 2.21 | 7.03 | 3.92 |
| 11 | 1.04 | Se 82% | 1.69 | 1.93 | 7.13 | 3.58 |
| 12 | 1.15 | Se 87% | −0.48 | 0.81 | 0.70 | 0.34 |
| 13 | 1.21 | Se 78% | 0.83 | 3.33 | 1.44 | 1.86 |
| 14 | 1.27 | Se 82% | 1.24 | 3.00 | 2.76 | 2.34 |
| 15 | 1.36 | Se 84% | −0.43 | 0.35 | 0.89 | 0.27 |
| 16 | 1.38 | Se 83% | 1.23 | 3.27 | 2.89 | 2.46 |
| 17 | 1.52 | Se 81% | 0.00 | 0.48 | 0.50 | 0.33 |
| 18 | 1.53 | Se 81% | 0.97 | 3.07 | 2.58 | 2.21 |
| 19 | 1.63 | Se 85% | 1.07 | 2.46 | 2.75 | 2.09 |
| 20 | 1.66 | Se 84% | −0.41 | −0.46 | 0.15 | −0.24 |
| 21 | 1.69 | Se 85% | 0.66 | 1.65 | 2.43 | 1.58 |
| 22 | 1.73 | Se 84% | 0.78 | 1.53 | 2.60 | 1.64 |
| 23 | 1.82 | Se 86% | −0.63 | −0.31 | 0.70 | −0.08 |
| 24 | 1.84 | Se 82% | 0.52 | 1.93 | 1.57 | 1.34 |
| 25 | 1.92 | Se 92% | 0.51 | 0.92 | 0.60 | 0.68 |
| 26 | 2.03 | Se 83% | 0.13 | −0.14 | 0.10 | 0.03 |
| 27 | 2.11 | Se 87% | 0.58 | 2.73 | 1.06 | 1.46 |
| 28 | 2.14 | Se 83% | 0.71 | 2.06 | 1.39 | 1.39 |
| 29 | 2.18 | Se 89% | 0.64 | 1.75 | 1.41 | 1.27 |
| 30 | 2.27 | Se 83% | −0.31 | −0.48 | 0.07 | −0.24 |
| 31 | 2.32 | Se 82% | 0.34 | 2.29 | 1.26 | 1.30 |
| 32 | 2.39 | Se 85% | −0.01 | 0.26 | 0.26 | 0.17 |
| 33 | 2.46 | Se 89% | 0.11 | 0.39 | 0.50 | 0.33 |
| 34 | 2.51 | Se 83% | 0.46 | 1.32 | 1.19 | 0.99 |
| 35 | 2.56 | Se 77% | −0.08 | 0.55 | 0.57 | 0.35 |
| 36 | 2.59 | Se 84% | 0.25 | 1.20 | 0.63 | 0.69 |
| 37 | 2.68 | Se 80% | 0.06 | 1.14 | 0.76 | 0.65 |
| 38 | 2.68 | Se 91% | 0.06 | 1.14 | 0.76 | 0.65 |
| 39 | 2.73 | Se 89% | 0.46 | 2.18 | 0.93 | 1.19 |
| 40 | 2.77 | Se 89% | 0.44 | 1.13 | 1.31 | 0.96 |
| 41 | 2.82 | Se 88% | 0.14 | 0.63 | 0.36 | 0.38 |
| 42 | 2.90 | Se 87% | 0.24 | 1.55 | 1.11 | 0.97 |
| 43 | 3.00 | Se 91% | 0.10 | 2.91 | 1.44 | 1.49 |
| 44 | 3.01 | Se 78% | 0.00 | 0.03 | 0.22 | 0.09 |
| 45 | 3.04 | Se 79% | −0.08 | 0.24 | 0.37 | 0.18 |
| 46 | 3.08 | Se 71% | 0.21 | 0.33 | 0.38 | 0.31 |
| 47 | 3.11 | Se 74% | 0.00 | 0.04 | 0.11 | 0.05 |
| 48 | 3.22 | Se 90% | 0.29 | 1.99 | 0.97 | 1.09 |
| 49 | 3.23 | Se 91% | 0.42 | 1.05 | 0.63 | 0.70 |
| 50 | 3.29 | Se 85% | −0.41 | 0.10 | 0.46 | 0.05 |
| 51 | 3.39 | Se 78% | −0.86 | −0.78 | 1.20 | −0.15 |
| 52 | 3.46 | Se 83% | −0.36 | 0.40 | 1.29 | 0.44 |
| 53 | 3.53 | Se 82% | 0.26 | 0.48 | 0.38 | 0.37 |
| 54 | 3.61 | Se 88% | 0.14 | 0.97 | 0.51 | 0.54 |
| 55 | 3.73 | Se 75% | −0.31 | 0.07 | 1.12 | 0.29 |
| 56 | 3.75 | Se 91% | −0.17 | 1.13 | 0.39 | 0.45 |
| 57 | 3.85 | Se 90% | 0.12 | 0.91 | 0.54 | 0.52 |
| 58 | 3.92 | Se 89% | 0.24 | 0.14 | 0.69 | 0.36 |
| 59 | 4.05 | Se 92% | 0.35 | 0.55 | 0.51 | 0.47 |
| 60 | 4.05 | Se 86% | 0.35 | 0.55 | 0.51 | 0.47 |
| 61 | 4.08 | Se 89% | 0.35 | 0.86 | 0.49 | 0.57 |
| 62 | 4.12 | Se 88% | 0.34 | 0.58 | 0.43 | 0.45 |
| 63 | 4.30 | Se 85% | 0.30 | 1.48 | 0.61 | 0.79 |
| 64 | 4.44 | Se 92% | 0.20 | 1.00 | 0.48 | 0.56 |
| 65 | 4.58 | Se 89% | 0.26 | 0.34 | 0.08 | 0.23 |
| 66 | 4.62 | Se 86% | 0.24 | 0.57 | 0.36 | 0.39 |
| 67 | 4.79 | Ti 51% | −0.76 | 0.46 | 1.26 | 0.32 |
| 68 | 4.80 | Se 88% | 0.30 | 0.47 | 0.10 | 0.29 |
| 69 | 4.88 | Se 72% | 0.52 | 0.48 | 0.21 | 0.40 |
| 70 | 4.90 | Se 77% | 0.40 | 0.29 | 0.09 | 0.26 |
| 71 | 5.08 | Ti 60% | −1.35 | 0.41 | 0.93 | 0.00 |
| 72 | 5.18 | Se 93% | 0.53 | 0.32 | 0.39 | 0.41 |
| 73 | 5.28 | Se 94% | −0.36 | 0.41 | 0.88 | 0.31 |
| 74 | 5.29 | Ti 58% | −0.36 | 0.41 | 0.88 | 0.31 |
| 75 | 5.44 | Se 94% | 0.71 | 0.43 | 0.56 | 0.56 |
| 76 | 5.52 | Ti 58% | −1.42 | 0.04 | 1.12 | −0.09 |
| 77 | 5.67 | Se 93% | 0.82 | 0.55 | 0.50 | 0.63 |
| 78 | 5.80 | Se 95% | 0.71 | 0.36 | 0.47 | 0.51 |
| 79 | 5.87 | Se 94% | 0.79 | 0.43 | 0.66 | 0.63 |
| 80 | 5.98 | Ti 65% | −1.51 | 0.13 | 1.05 | −0.11 |
| 81 | 6.00 | Se 88% | 0.58 | 0.21 | 0.24 | 0.34 |
| 82 | 6.01 | Ti 68% | −1.11 | 0.10 | 0.64 | −0.12 |
| 83 | 6.17 | Se 90% | 0.63 | 0.14 | 0.17 | 0.31 |
| 84 | 6.47 | Se 97% | 0.57 | 0.68 | 0.27 | 0.50 |
| 85 | 6.65 | O 91% | −0.58 | −0.18 | 0.15 | −0.20 |
| 86 | 6.83 | Se 97% | 0.68 | 0.47 | 0.22 | 0.46 |
| 87 | 6.86 | Se 96% | 0.72 | 0.43 | 0.23 | 0.46 |
| 88 | 6.91 | O 86% | −0.49 | 0.04 | −0.04 | −0.16 |
| 89 | 7.16 | Se 98% | 0.70 | 0.10 | 0.23 | 0.34 |
| 90 | 7.27 | Ti 64% | −0.02 | 1.12 | 0.37 | 0.49 |
| 91 | 7.35 | Ti 42% | 0.17 | 0.60 | 0.43 | 0.40 |
| 92 | 7.53 | O 84% | −0.30 | 0.03 | 0.08 | −0.06 |
| 93 | 7.93 | Se 42% | 0.26 | 0.26 | 0.19 | 0.24 |
| 94 | 8.30 | Ti 64% | −0.05 | 0.16 | −0.09 | 0.01 |
| 95 | 8.49 | Ti 67% | −0.09 | 1.28 | 0.32 | 0.50 |
| 96 | 8.75 | Ti 64% | 0.93 | 0.45 | 0.11 | 0.49 |
| 97 | 9.05 | Ti 43% | 0.74 | 0.28 | 0.15 | 0.39 |
| 98 | 9.22 | Ti 36% | 0.98 | 0.44 | 0.23 | 0.55 |
| 99 | 9.33 | Se 41% | 0.65 | 0.31 | 0.14 | 0.36 |
| 100 | 9.46 | Ti 66% | 1.14 | 0.08 | 0.14 | 0.45 |
| 101 | 9.56 | Ti 46% | 0.88 | 0.48 | 0.18 | 0.52 |
| 102 | 9.76 | O 47% | 0.92 | 0.38 | 0.13 | 0.48 |
| 103 | 9.89 | Ti 48% | 0.95 | 0.33 | 0.15 | 0.48 |
| 104 | 9.93 | Ti 50% | 1.09 | 0.43 | 0.13 | 0.55 |
| 105 | 9.96 | Ti 70% | 0.99 | 0.30 | 0.21 | 0.50 |
| 106 | 10.28 | Si 76% | 1.53 | −0.20 | 0.07 | 0.47 |
| 107 | 10.34 | Si 76% | 1.54 | −0.10 | 0.00 | 0.48 |
| 108 | 10.57 | Ti 70% | 0.64 | 0.43 | 0.24 | 0.44 |
| 109 | 10.61 | Si 76% | 1.62 | 0.08 | 0.06 | 0.58 |
| 110 | 10.69 | Ti 69% | 0.18 | 0.41 | 0.23 | 0.27 |
| 111 | 10.80 | Si 78% | 1.57 | −0.08 | 0.02 | 0.50 |
| 112 | 10.94 | Si 76% | 1.60 | 0.20 | 0.28 | 0.69 |
| 113 | 10.98 | Si 77% | 1.60 | 0.06 | 0.19 | 0.62 |
| 114 | 11.05 | Si 77% | 1.55 | 0.13 | 0.22 | 0.63 |
| 115 | 11.13 | Si 77% | 1.59 | −0.06 | 0.17 | 0.57 |
| 116 | 11.70 | Si 79% | 1.52 | 0.06 | 0.07 | 0.55 |
| 117 | 12.08 | Si 50% | 0.56 | 0.46 | 0.20 | 0.41 |
| 118 | 12.20 | Si 76% | 0.21 | 0.41 | 0.19 | 0.27 |
| 119 | 12.70 | Si 83% | 0.34 | 0.21 | 0.13 | 0.23 |
| 120 | 13.43 | Si 79% | 0.11 | 0.38 | 0.00 | 0.16 |
| 121 | 14.00 | Si 80% | 0.01 | 0.49 | 0.05 | 0.19 |
| 122 | 14.33 | Si 82% | 0.80 | 0.21 | 0.24 | 0.42 |
| 123 | 14.68 | Si 81% | 0.49 | 0.21 | 0.12 | 0.27 |
| 124 | 14.89 | Si 85% | 0.77 | 0.46 | 0.10 | 0.44 |
| 125 | 15.27 | Si 83% | 0.65 | 0.19 | 0.12 | 0.32 |
| 126 | 15.50 | Si 85% | 0.77 | 0.13 | 0.21 | 0.37 |
| 127 | 15.72 | Si 83% | 0.65 | 0.21 | 0.11 | 0.32 |
| 128 | 15.88 | Si 84% | 0.64 | 0.21 | 0.16 | 0.34 |
| 129 | 15.99 | Si 84% | 0.68 | 0.15 | 0.10 | 0.31 |
| 130 | 20.48 | Si 80% | 0.30 | 0.63 | 0.18 | 0.37 |
| 131 | 20.49 | Si 80% | 0.31 | 0.61 | 0.17 | 0.36 |
| 132 | 21.28 | Si 78% | 0.18 | 0.53 | 0.27 | 0.33 |
| 133 | 31.32 | O 75% | −0.01 | −0.32 | 0.05 | −0.10 |
| 134 | 31.58 | O 76% | −0.05 | −0.11 | −0.07 | −0.08 |
| 135 | 33.13 | O 79% | −0.01 | −0.14 | −0.17 | −0.11 |

Over the whole mesh, with the branches numbered by frequency at each wave vector:

| Branch | Range (THz) | Mean γ | Its standard deviation | Heat capacity at 300 K (k) | Mostly |
| --- | --- | --- | --- | --- | --- |
| 1 | 0.12 to 1.72 | 1.06 | 0.86 | 0.997 | Se 83% |
| 2 | 0.19 to 1.84 | 0.90 | 0.88 | 0.996 | Se 83% |
| 3 | 0.39 to 1.86 | 1.12 | 0.88 | 0.996 | Se 84% |
| 4 | 0.53 to 2.02 | 1.03 | 1.01 | 0.995 | Se 86% |
| 5 | 0.56 to 2.10 | 1.16 | 0.94 | 0.995 | Se 86% |
| 6 | 0.70 to 2.38 | 1.18 | 0.88 | 0.994 | Se 84% |
| 7 | 0.78 to 2.38 | 1.07 | 0.58 | 0.993 | Se 85% |
| 8 | 0.83 to 2.46 | 1.21 | 0.60 | 0.993 | Se 84% |
| 9 | 0.90 to 2.50 | 1.26 | 0.60 | 0.993 | Se 84% |
| 10 | 0.96 to 2.52 | 1.01 | 0.44 | 0.992 | Se 84% |
| 11 | 1.00 to 2.58 | 1.18 | 0.60 | 0.992 | Se 84% |
| 12 | 1.10 to 2.61 | 1.19 | 0.61 | 0.991 | Se 85% |
| 13 | 1.20 to 2.65 | 0.97 | 0.28 | 0.991 | Se 86% |
| 14 | 1.25 to 2.72 | 1.11 | 0.43 | 0.990 | Se 84% |
| 15 | 1.31 to 2.73 | 1.00 | 0.48 | 0.990 | Se 85% |
| 16 | 1.38 to 2.77 | 0.93 | 0.28 | 0.989 | Se 85% |
| 17 | 1.48 to 2.81 | 0.97 | 0.33 | 0.989 | Se 84% |
| 18 | 1.55 to 2.86 | 0.92 | 0.30 | 0.988 | Se 85% |
| 19 | 1.58 to 2.88 | 0.98 | 0.31 | 0.988 | Se 84% |
| 20 | 1.64 to 2.89 | 0.90 | 0.30 | 0.988 | Se 85% |
| 21 | 1.71 to 2.91 | 0.79 | 0.28 | 0.987 | Se 82% |
| 22 | 1.75 to 2.93 | 0.90 | 0.30 | 0.987 | Se 83% |
| 23 | 1.85 to 2.97 | 0.74 | 0.24 | 0.986 | Se 85% |
| 24 | 1.87 to 2.99 | 0.74 | 0.28 | 0.986 | Se 83% |
| 25 | 1.94 to 3.14 | 0.88 | 0.37 | 0.985 | Se 82% |
| 26 | 2.00 to 3.19 | 0.90 | 0.28 | 0.985 | Se 85% |
| 27 | 2.07 to 3.26 | 0.78 | 0.21 | 0.984 | Se 84% |
| 28 | 2.09 to 3.28 | 0.70 | 0.21 | 0.984 | Se 84% |
| 29 | 2.13 to 3.31 | 0.77 | 0.18 | 0.983 | Se 85% |
| 30 | 2.27 to 3.34 | 0.66 | 0.22 | 0.983 | Se 84% |
| 31 | 2.31 to 3.39 | 0.71 | 0.21 | 0.982 | Se 82% |
| 32 | 2.43 to 3.41 | 0.59 | 0.18 | 0.981 | Se 80% |
| 33 | 2.46 to 3.47 | 0.63 | 0.20 | 0.980 | Se 82% |
| 34 | 2.48 to 3.56 | 0.75 | 0.29 | 0.980 | Se 84% |
| 35 | 2.57 to 3.58 | 0.77 | 0.20 | 0.979 | Se 82% |
| 36 | 2.60 to 3.62 | 0.75 | 0.15 | 0.979 | Se 82% |
| 37 | 2.65 to 3.64 | 0.87 | 0.19 | 0.978 | Se 85% |
| 38 | 2.69 to 3.69 | 0.65 | 0.21 | 0.977 | Se 86% |
| 39 | 2.72 to 3.80 | 0.80 | 0.19 | 0.976 | Se 87% |
| 40 | 2.75 to 3.83 | 0.73 | 0.15 | 0.976 | Se 86% |
| 41 | 2.82 to 3.85 | 0.68 | 0.13 | 0.975 | Se 85% |
| 42 | 2.90 to 3.91 | 0.71 | 0.14 | 0.974 | Se 87% |
| 43 | 2.96 to 3.93 | 0.86 | 0.31 | 0.973 | Se 86% |
| 44 | 3.02 to 3.97 | 0.71 | 0.22 | 0.972 | Se 85% |
| 45 | 3.06 to 4.00 | 0.65 | 0.25 | 0.971 | Se 85% |
| 46 | 3.10 to 4.04 | 0.59 | 0.16 | 0.971 | Se 84% |
| 47 | 3.13 to 4.11 | 0.62 | 0.20 | 0.970 | Se 85% |
| 48 | 3.17 to 4.15 | 0.60 | 0.18 | 0.969 | Se 85% |
| 49 | 3.23 to 4.20 | 0.61 | 0.21 | 0.968 | Se 86% |
| 50 | 3.32 to 4.23 | 0.65 | 0.24 | 0.968 | Se 88% |
| 51 | 3.45 to 4.28 | 0.55 | 0.21 | 0.967 | Se 86% |
| 52 | 3.47 to 4.36 | 0.51 | 0.12 | 0.966 | Se 84% |
| 53 | 3.50 to 4.38 | 0.64 | 0.15 | 0.965 | Se 86% |
| 54 | 3.59 to 4.41 | 0.51 | 0.11 | 0.964 | Se 85% |
| 55 | 3.74 to 4.52 | 0.38 | 0.12 | 0.963 | Se 84% |
| 56 | 3.76 to 4.59 | 0.51 | 0.14 | 0.962 | Se 86% |
| 57 | 3.80 to 4.65 | 0.56 | 0.20 | 0.961 | Se 88% |
| 58 | 3.94 to 4.68 | 0.42 | 0.10 | 0.960 | Se 86% |
| 59 | 4.03 to 4.77 | 0.63 | 0.19 | 0.958 | Se 88% |
| 60 | 4.07 to 4.82 | 0.64 | 0.15 | 0.958 | Se 88% |
| 61 | 4.08 to 4.84 | 0.53 | 0.16 | 0.957 | Se 86% |
| 62 | 4.12 to 4.90 | 0.53 | 0.12 | 0.956 | Se 88% |
| 63 | 4.30 to 4.92 | 0.51 | 0.16 | 0.955 | Se 86% |
| 64 | 4.44 to 4.97 | 0.51 | 0.11 | 0.954 | Se 86% |
| 65 | 4.49 to 5.01 | 0.46 | 0.14 | 0.953 | Se 86% |
| 66 | 4.58 to 5.11 | 0.49 | 0.17 | 0.951 | Se 86% |
| 67 | 4.70 to 5.17 | 0.38 | 0.11 | 0.949 | Se 89% |
| 68 | 4.77 to 5.22 | 0.41 | 0.10 | 0.948 | Se 81% |
| 69 | 4.81 to 5.36 | 0.29 | 0.05 | 0.947 | Se 77% |
| 70 | 4.96 to 5.42 | 0.51 | 0.16 | 0.943 | Se 85% |
| 71 | 5.14 to 5.46 | 0.50 | 0.19 | 0.942 | Se 85% |
| 72 | 5.17 to 5.50 | 0.43 | 0.10 | 0.940 | Se 89% |
| 73 | 5.28 to 5.59 | 0.51 | 0.12 | 0.939 | Se 87% |
| 74 | 5.35 to 5.74 | 0.50 | 0.19 | 0.936 | Se 82% |
| 75 | 5.43 to 5.75 | 0.55 | 0.12 | 0.935 | Se 90% |
| 76 | 5.51 to 6.24 | 0.33 | 0.11 | 0.929 | Se 80% |
| 77 | 5.66 to 6.44 | 0.36 | 0.06 | 0.924 | Se 84% |
| 78 | 5.80 to 6.51 | 0.52 | 0.06 | 0.921 | Se 86% |
| 79 | 5.88 to 6.79 | 0.66 | 0.15 | 0.916 | Se 59% |
| 80 | 5.99 to 6.83 | 0.53 | 0.14 | 0.914 | Se 83% |
| 81 | 6.08 to 6.88 | 0.40 | 0.15 | 0.912 | Se 82% |
| 82 | 6.14 to 6.93 | 0.51 | 0.14 | 0.909 | Se 60% |
| 83 | 6.19 to 7.04 | 0.41 | 0.19 | 0.907 | Se 77% |
| 84 | 6.47 to 7.16 | 0.60 | 0.31 | 0.902 | Se 50% |
| 85 | 6.66 to 7.32 | 0.40 | 0.37 | 0.900 | Se 39% |
| 86 | 6.81 to 7.43 | 0.45 | 0.24 | 0.896 | Se 53% |
| 87 | 6.85 to 7.55 | 0.44 | 0.21 | 0.894 | Ti 52% |
| 88 | 6.93 to 7.63 | 0.33 | 0.30 | 0.892 | O 36% |
| 89 | 7.11 to 7.72 | 0.36 | 0.17 | 0.889 | Se 42% |
| 90 | 7.28 to 7.82 | 0.35 | 0.16 | 0.886 | Se 33% |
| 91 | 7.35 to 8.02 | 0.33 | 0.15 | 0.881 | Ti 53% |
| 92 | 7.55 to 8.07 | 0.25 | 0.22 | 0.877 | O 45% |
| 93 | 7.92 to 8.24 | 0.34 | 0.16 | 0.871 | Ti 49% |
| 94 | 8.16 to 8.46 | 0.34 | 0.16 | 0.864 | Ti 53% |
| 95 | 8.46 to 8.72 | 0.40 | 0.12 | 0.857 | Ti 47% |
| 96 | 8.57 to 8.80 | 0.48 | 0.05 | 0.853 | Ti 59% |
| 97 | 8.84 to 9.13 | 0.44 | 0.05 | 0.846 | Ti 34% |
| 98 | 8.91 to 9.23 | 0.46 | 0.06 | 0.843 | Ti 45% |
| 99 | 8.99 to 9.39 | 0.42 | 0.05 | 0.841 | Se 36% |
| 100 | 9.07 to 9.46 | 0.41 | 0.07 | 0.836 | Ti 56% |
| 101 | 9.28 to 9.56 | 0.47 | 0.07 | 0.832 | Ti 54% |
| 102 | 9.46 to 9.77 | 0.49 | 0.03 | 0.826 | Ti 33% |
| 103 | 9.49 to 9.88 | 0.48 | 0.01 | 0.824 | Ti 40% |
| 104 | 9.54 to 9.94 | 0.53 | 0.03 | 0.823 | Se 29% |
| 105 | 9.65 to 10.02 | 0.35 | 0.08 | 0.817 | Ti 69% |
| 106 | 10.04 to 10.46 | 0.35 | 0.06 | 0.805 | Ti 60% |
| 107 | 10.27 to 10.54 | 0.25 | 0.10 | 0.800 | Ti 56% |
| 108 | 10.56 to 11.28 | 0.47 | 0.06 | 0.776 | Si 48% |
| 109 | 10.61 to 11.49 | 0.52 | 0.05 | 0.771 | Si 73% |
| 110 | 10.67 to 11.65 | 0.54 | 0.09 | 0.766 | Si 69% |
| 111 | 10.86 to 11.95 | 0.55 | 0.06 | 0.759 | Si 75% |
| 112 | 10.96 to 12.39 | 0.52 | 0.10 | 0.749 | Si 80% |
| 113 | 11.01 to 12.45 | 0.48 | 0.06 | 0.744 | Si 80% |
| 114 | 11.09 to 12.60 | 0.50 | 0.05 | 0.740 | Si 81% |
| 115 | 11.16 to 12.87 | 0.44 | 0.09 | 0.734 | Si 79% |
| 116 | 11.70 to 12.96 | 0.46 | 0.08 | 0.728 | Si 79% |
| 117 | 12.13 to 13.07 | 0.42 | 0.08 | 0.721 | Si 78% |
| 118 | 12.21 to 13.13 | 0.35 | 0.07 | 0.715 | Si 79% |
| 119 | 12.65 to 13.21 | 0.30 | 0.09 | 0.705 | Si 79% |
| 120 | 13.11 to 13.43 | 0.31 | 0.10 | 0.697 | Si 81% |
| 121 | 13.23 to 14.03 | 0.34 | 0.09 | 0.685 | Si 82% |
| 122 | 13.45 to 14.32 | 0.37 | 0.06 | 0.678 | Si 84% |
| 123 | 13.56 to 14.69 | 0.36 | 0.06 | 0.670 | Si 82% |
| 124 | 13.66 to 14.87 | 0.37 | 0.04 | 0.667 | Si 83% |
| 125 | 13.76 to 15.33 | 0.36 | 0.03 | 0.657 | Si 84% |
| 126 | 13.83 to 15.49 | 0.37 | 0.01 | 0.651 | Si 85% |
| 127 | 13.99 to 15.76 | 0.32 | 0.02 | 0.645 | Si 84% |
| 128 | 14.24 to 15.89 | 0.31 | 0.01 | 0.639 | Si 84% |
| 129 | 14.62 to 15.96 | 0.32 | 0.01 | 0.627 | Si 85% |
| 130 | 19.27 to 20.48 | 0.32 | 0.01 | 0.461 | Si 83% |
| 131 | 19.79 to 20.51 | 0.40 | 0.01 | 0.450 | Si 75% |
| 132 | 20.67 to 21.28 | 0.29 | 0.02 | 0.423 | Si 78% |
| 133 | 30.09 to 31.38 | −0.06 | 0.02 | 0.183 | O 76% |
| 134 | 30.69 to 31.90 | −0.04 | 0.02 | 0.174 | O 76% |
| 135 | 30.94 to 33.14 | −0.07 | 0.02 | 0.163 | O 81% |

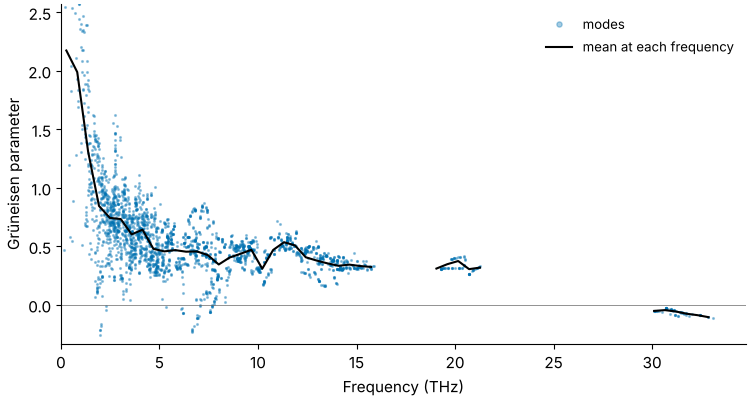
The volume Grüneisen parameters of 2,500 modes of S2 picked at random from the mesh, of which 14 lie outside the plot. A positive one softens as the crystal swells. Modes with a negative one hold 1.5% of the heat capacity at 300 K.

#### Expansion to first order

Warming at a fixed cell builds up a thermal pressure, positive in compression, whose slope with temperature is Σ c·γᵢ/V over the modes, where c is a mode's heat capacity. Letting the cell yield turns that into α = S·Σ c·γ/V. At 300 K, Cv = 2.6285 k per atom and V = 23.373 Å³ per atom, so Cv/V = 1.5527 MPa/K.

| Direction | γ, weighted by heat capacity | Thermal pressure's slope (MPa/K) | α (10⁻⁶/K) |
| --- | --- | --- | --- |
| xx | 0.753 | 1.169 | 7.22 |
| yy | 0.592 | 0.920 | 12.81 |
| zz | 0.500 | 0.776 | 14.27 |
| yz | −0.129 | −0.201 | 5.37 |
| xz | 0.000 | −0.001 | 0.02 |
| xy | 0.000 | 0.000 | 0.01 |

The first three add up to a volume coefficient of 34.3×10⁻⁶/K, and the shears are engineering strains. The tensor's principal values are 7.2, 10.8, 16.3×10⁻⁶/K. Zero-point motion alone swells the static cell by 0.35% in volume. The heat capacity at constant pressure adds T·V·α·C·α, which is 0.0153 k per atom at 300 K.

| T (K) | γ = αBV/Cv | α along a (10⁻⁶/K) | along b | along c | α volume | Volume over the static one (%) | Cp (J/(K mol of atoms)) |
| --- | --- | --- | --- | --- | --- | --- | --- |
| 30 | 1.149 | 0.46 | 4.11 | 7.67 | 11.20 | 0.366 | 3.111 |
| 40 | 0.949 | 1.04 | 5.72 | 9.41 | 15.01 | 0.380 | 5.048 |
| 50 | 0.838 | 1.66 | 6.95 | 10.65 | 18.05 | 0.396 | 6.876 |
| 75 | 0.699 | 3.00 | 8.93 | 12.59 | 23.31 | 0.448 | 10.644 |
| 100 | 0.631 | 4.03 | 10.08 | 13.64 | 26.59 | 0.511 | 13.456 |
| 125 | 0.590 | 4.84 | 10.85 | 14.23 | 28.81 | 0.580 | 15.598 |
| 150 | 0.563 | 5.47 | 11.40 | 14.59 | 30.39 | 0.655 | 17.249 |
| 200 | 0.531 | 6.35 | 12.11 | 14.97 | 32.40 | 0.812 | 19.547 |
| 250 | 0.512 | 6.88 | 12.54 | 15.14 | 33.58 | 0.977 | 21.006 |
| 300 | 0.501 | 7.22 | 12.81 | 15.23 | 34.30 | 1.147 | 21.982 |
| 350 | 0.493 | 7.44 | 12.99 | 15.27 | 34.78 | 1.320 | 22.667 |
| 400 | 0.487 | 7.60 | 13.10 | 15.30 | 35.10 | 1.495 | 23.166 |
| 450 | 0.483 | 7.71 | 13.19 | 15.32 | 35.33 | 1.671 | 23.543 |
| 500 | 0.480 | 7.79 | 13.25 | 15.33 | 35.49 | 1.848 | 23.836 |
| 600 | 0.475 | 7.90 | 13.33 | 15.35 | 35.71 | 2.204 | 24.257 |
| 700 | 0.472 | 7.97 | 13.37 | 15.35 | 35.85 | 2.562 | 24.545 |
| 800 | 0.470 | 8.02 | 13.40 | 15.36 | 35.93 | 2.921 | 24.756 |
| 900 | 0.469 | 8.05 | 13.42 | 15.36 | 35.99 | 3.280 | 24.920 |
| 1000 | 0.468 | 8.07 | 13.44 | 15.36 | 36.04 | 3.640 | 25.052 |

Under 30 K the mesh is too coarse for the few modes that count.

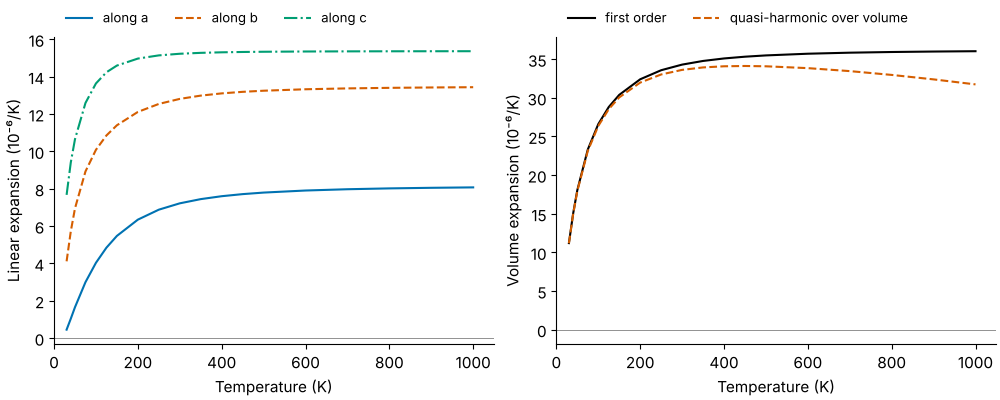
The coefficients of thermal expansion of S2, along the conventional cell's axes to first order (left) and of its volume (right). The quasi-harmonic curve ends where its least free energy leaves the volumes in the fit, or at 1,000 K.

#### The quasi-harmonic approximation over volume

At each of these volumes the cell's shape and the atoms were relaxed in the static potential, and the phonons were calculated again. Energies are in meV per atom, the static one being measured from the static minimum.

| Change (%) | Volume (Å³/atom) | Static energy | Static pressure (GPa) | Lowest mode (THz) | Mean (THz) | Phonons' free energy at 0 K | 300 K | 600 K | 900 K | In the fit |
| --- | --- | --- | --- | --- | --- | --- | --- | --- | --- | --- |
| −3.5 | 22.555 | 2.32 | 0.970 | 0.15 | 7.089 | 43.98 | −4.85 | −126.61 | −287.01 | yes |
| −2.0 | 22.905 | 0.72 | 0.510 | 0.14 | 7.054 | 43.76 | −5.50 | −127.86 | −288.87 | yes |
| −1.0 | 23.139 | 0.17 | 0.241 | 0.14 | 7.032 | 43.62 | −5.92 | −128.65 | −290.05 | yes |
| 0.0 | 23.373 | 0.00 | 0.000 | 0.13 | 7.013 | 43.50 | −6.30 | −129.39 | −291.15 | yes |
| 1.0 | 23.606 | 0.16 | −0.213 | 0.11 | 6.994 | 43.39 | −6.68 | −130.12 | −292.23 | yes |
| 2.0 | 23.840 | 0.61 | −0.398 | 0.11 | 6.979 | 43.29 | −7.02 | −130.77 | −293.20 | yes |
| 3.5 | 24.191 | 1.74 | −0.627 | 0.10 | 6.958 | 43.16 | −7.48 | −131.66 | −294.53 | yes |
| 5.0 | 24.541 | 3.31 | −0.801 | 0.08 | 6.941 | 43.06 | −7.88 | −132.44 | −295.69 | yes |
| 7.0 | 25.009 | 5.89 | −0.952 | 0.06 | 6.926 | 42.97 | −8.30 | −133.26 | −296.91 | yes |
| 9.5 | 25.593 | 9.52 | −1.013 | 0.04i | 6.918 | 42.92 | −8.61 | −133.86 | −297.80 | no |

Modes that are imaginary or under 0.1 THz are left out of the sums, and take their entropy with them. So the fit uses the longest run of volumes round the static one in which a real lowest mode keeps a third of its frequency, the share that is left out changes by under 0.05%, the cell relaxed, and the results lie on smooth curves.

The static energy is fitted by a third-order Birch–Murnaghan curve, which gives the calculated pressures within 0.02 GPa, and the phonons' free energy by a parabola, which misses it at 300 K by at most 0.014 meV per atom. Their sum F is least at the equilibrium volume. There B = V·∂²F/∂V², α = (∂s/∂V)/B with s the entropy, and Cp = Cv + T·V·B·α².

| T (K) | Volume (Å³/atom) | B (GPa) | α volume (10⁻⁶/K) | The same to first order | Cp (J/(K mol of atoms)) |
| --- | --- | --- | --- | --- | --- |
| 0 | 23.4503 | 22.3 | 0.0 | 0.0 | 0.000 |
| 50 | 23.4607 | 22.2 | 17.9 | 18.1 | 6.893 |
| 75 | 23.4730 | 22.1 | 23.1 | 23.3 | 10.660 |
| 100 | 23.4877 | 22.0 | 26.4 | 26.6 | 13.471 |
| 125 | 23.5037 | 21.9 | 28.5 | 28.8 | 15.611 |
| 150 | 23.5208 | 21.8 | 30.1 | 30.4 | 17.259 |
| 200 | 23.5576 | 21.6 | 32.0 | 32.4 | 19.550 |
| 250 | 23.5957 | 21.5 | 33.0 | 33.6 | 21.001 |
| 300 | 23.6356 | 21.3 | 33.6 | 34.3 | 21.969 |
| 350 | 23.6754 | 21.1 | 33.9 | 34.8 | 22.644 |
| 400 | 23.7153 | 20.9 | 34.1 | 35.1 | 23.135 |
| 450 | 23.7558 | 20.7 | 34.1 | 35.3 | 23.501 |
| 500 | 23.7963 | 20.6 | 34.1 | 35.5 | 23.783 |
| 600 | 23.8773 | 20.3 | 33.8 | 35.7 | 24.181 |
| 700 | 23.9583 | 20.0 | 33.5 | 35.8 | 24.444 |
| 800 | 24.0380 | 19.8 | 33.0 | 35.9 | 24.627 |
| 900 | 24.1166 | 19.6 | 32.4 | 36.0 | 24.760 |
| 1000 | 24.1939 | 19.5 | 31.7 | 36.0 | 24.859 |

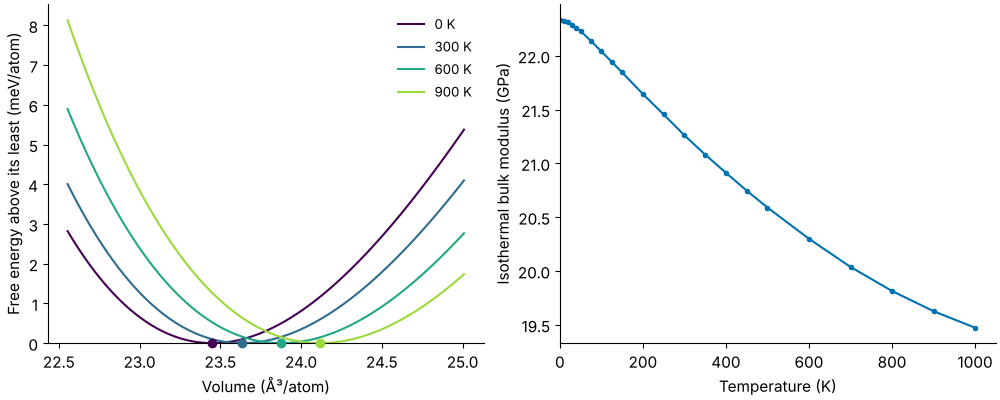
The fitted quasi-harmonic free energy of S2 against volume, each curve measured from its own lowest value, with a dot on each minimum that lies inside the range (left). The bulk modulus is the curvature at the minimum (right).

#### Error bars

The first-order calculation was repeated with a supercell of 720 atoms, a mesh of 16×4×2 and strains of ±1.0%. Its lowest mode is 0.25 THz. At 300 K the two runs give the following.

| Run | α along a (10⁻⁶/K) | along b | along c | α volume | γ = αBV/Cv | Static B (GPa) | Cp (J/(K mol of atoms)) | Entropy (J/(K mol of atoms)) |
| --- | --- | --- | --- | --- | --- | --- | --- | --- |
| Main | 7.22 | 12.81 | 15.23 | 34.30 | 0.50 | 22.66 | 21.98 | 30.79 |
| Repeated | 7.19 | 13.04 | 14.87 | 34.16 | 0.50 | 22.71 | 21.98 | 30.79 |

The fit over volume was repeated without an outer volume.

| Fit | B (GPa) | α volume (10⁻⁶/K) |
| --- | --- | --- |
| All volumes | 21.26 | 33.62 |
| Without the smallest | 21.50 | 33.52 |
| Without the largest | 21.22 | 33.84 |

The potential was tested against r²SCAN+rVV10 in a cell of 45 atoms of S2, at rest and with every atom moved at random by about 0.06 Å along each axis, one way and then the opposite way. The part of the forces that changes sign is harmonic, and the part that keeps its sign is anharmonic.

| Part | DFT's rms force (eV/Å) | The potential's over DFT's, by least squares | Rms miss |
| --- | --- | --- | --- |
| Harmonic | 0.8522 | 1.02 | 3% |
| Anharmonic | 0.2404 | 1.03 | 4% |

Scaling each set of constants to match DFT gives a further row. The expansion goes as the cubic constants over the square of the harmonic ones, γ as their plain ratio, B as the harmonic ones, and the entropy as −1.5R times their logarithm.

| Value | Source | Arithmetic | Change |
| --- | --- | --- | --- |
| Volume expansion, first order (10⁻⁶/K) | supercell, mesh and strain | 34.16 − 34.30 | −0.14 |
| Volume expansion, first order (10⁻⁶/K) | the two theories | 33.62 − 34.30 | −0.68 |
| Volume expansion, first order (10⁻⁶/K) | the overall force ratio to DFT | 34.30 × (1.02²/1.03 − 1) | 0.35 |
| Volume expansion, quasi-harmonic over volume (10⁻⁶/K) | the two theories | 34.30 − 33.62 | 0.68 |
| Volume expansion, quasi-harmonic over volume (10⁻⁶/K) | the fit's range | 33.84 − 33.62 | 0.22 |
| Volume expansion, quasi-harmonic over volume (10⁻⁶/K) | the overall force ratio to DFT | 33.62 × (1.02²/1.03 − 1) | 0.34 |
| Grüneisen parameter, αBV/Cv | supercell, mesh and strain | 0.50 − 0.50 | 0.00 |
| Grüneisen parameter, αBV/Cv | the two theories | −0.68 × 0.0146, which is BV/Cv in 10⁶ K | −0.01 |
| Grüneisen parameter, αBV/Cv | the overall force ratio to DFT | 0.50 × (1.02/1.03 − 1) | 0.00 |
| Cp (J/(K mol of atoms)) | supercell, mesh and strain | 21.98 − 21.98 | 0.00 |
| Cp (J/(K mol of atoms)) | the expansion's bar | 2 × 0.78/34.30 × 0.13, which is Cp − Cv | 0.01 |
| Vibrational entropy (J/(K mol of atoms)) | supercell, mesh and strain | 30.79 − 30.79 | 0.00 |
| Vibrational entropy (J/(K mol of atoms)) | the overall force ratio to DFT | 1.5R × ln 1.02 | 0.25 |
| Static bulk modulus (GPa) | supercell, mesh and strain | 22.71 − 22.66 | 0.05 |
| Static bulk modulus (GPa) | the overall force ratio to DFT | 22.66 × (1/1.02 − 1) | −0.44 |
| Bulk modulus, quasi-harmonic over volume (GPa) | the fit's range | 21.50 − 21.26 | 0.24 |
| Bulk modulus, quasi-harmonic over volume (GPa) | the overall force ratio to DFT | 21.26 × (1/1.02 − 1) | −0.42 |

A value's bar is the root of the sum of the squares of its changes, and at least one in the last place that is printed.

### The polymorph's values

| At 300 K | Value | Error bar | The bar covers |
| --- | --- | --- | --- |
| Volume expansion, first order (10⁻⁶/K) | 34.3 | ±0.8 | supercell, mesh and strain; the two theories; the overall force ratio to DFT |
| Volume expansion, quasi-harmonic over volume (10⁻⁶/K) | 33.6 | ±0.8 | the two theories; the fit's range; the overall force ratio to DFT |
| Grüneisen parameter, αBV/Cv | 0.50 | ±0.01 | supercell, mesh and strain; the two theories; the overall force ratio to DFT |
| Cp (J/(K mol of atoms)) | 21.98 | ±0.01 | supercell, mesh and strain; the expansion's bar |
| Vibrational entropy (J/(K mol of atoms)) | 30.79 | ±0.25 | supercell, mesh and strain; the overall force ratio to DFT |
| Static bulk modulus (GPa) | 22.7 | ±0.4 | supercell, mesh and strain; the overall force ratio to DFT |
| Bulk modulus, quasi-harmonic over volume (GPa) | 21.3 | ±0.5 | the fit's range; the overall force ratio to DFT |
| Cp (J/(g K)) | 0.364 | ±0.001 | supercell, mesh and strain; the expansion's bar |
| Debye temperature of the hot limit, from the mean square frequency (K) | 558 | not calculated | nothing |

The linear expansion of S2 at 300 K, to first order and in 10⁻⁶/K, is:

| Run | Along a | Along b | Along c | Least principal value | Middle | Greatest |
| --- | --- | --- | --- | --- | --- | --- |
| Main | 7.2 | 12.8 | 15.2 | 7.2 | 10.8 | 16.3 |
| Repeated with other settings | 7.2 | 13.0 | 14.9 | 7.2 | 10.8 | 16.1 |

No bar covers anharmonicity beyond the quasi-harmonic level or the functional's error. The test against DFT enters only as overall ratios of the forces in a fixed cell, and strains nothing, so the potential's error can be far over these bars, most of all in the bulk modulus. No separate long-range electric term is added to the phonons, so the splitting of longitudinal from transverse optical modes is missing at Γ and rough near it. Values above room temperature assume that the phase survives.

## Thermal conductivity of the lattice of polymorph S2

The phonons here are calculated in the learned interatomic potential that was used for the structure search.

Phonons carry heat in two ways. Each mode travels as a particle until it is scattered, which gives κ = Σ c·v·v·τ/V from its heat capacity c, group velocity v and lifetime τ. Where branches lie closer together than their widths, heat also passes between them like a wave. That second part, the coherence, comes from the terms of the Green–Kubo formula that join two different branches at one wave vector, each weighted by a Lorentzian of their difference in frequency with the sum of their widths. It is negligible in simple crystals, but its share grows with temperature, and it can dominate in large or soft cells. Both need the modes' widths, and so the cubic part of the energy.

### Polymorph S2

The structure (45 atoms in the primitive cell) is at rest in the potential, and its harmonic constants come from a supercell of 1935 atoms.

#### How anharmonic it is

Six supercells were drawn at each temperature from the harmonic phonons' own distribution of displacements, with zero-point motion and without modes under 0.3 THz. The measure is the rms of the force that the harmonic constants miss, over the rms of the whole force. The test's supercell is smaller than the phonons', and has harmonic constants of its own. Perturbation theory is taken here to be rough where that passes 0.4.

| T (K) | All atoms | O | Si | Ti | Se |
| --- | --- | --- | --- | --- | --- |
| 100 | 0.168 | 0.181 | 0.169 | 0.161 | 0.156 |
| 300 | 0.210 | 0.210 | 0.203 | 0.246 | 0.205 |
| 600 | 0.282 | 0.294 | 0.274 | 0.321 | 0.272 |

#### Third-order force constants

Each atom of the primitive cell was moved by ±0.03 Å along each axis, together with each atom within 6.40 Å of it, in a supercell of 180 atoms. That took 75,780 supercells. From the force F on a third atom, Φ = −[F(+,+) − F(+,−) − F(−,+) + F(−,−)]/(4h²), where h is the step. The constants were kept for the 50,733 ordered sets of three atoms, the first in the primitive cell, that all lie within that range of one another. They should not depend on the order of the three, and averaging over the orders changed them by 0.65%. They should also sum to zero over any one atom, since moving the whole crystal costs nothing. The cut-off breaks that rule slightly, and restoring it changed them by 0.68%.

#### Widths

A mode decays into two others, or merges with one, at a rate given by the golden rule, and its width is that rate over 2π. The sum runs over a mesh of 117 wave vectors, of which 35 are distinct, with tetrahedra for the conservation of energy. Natural isotopes add a width that doesn't depend on temperature. Widths here are full widths in THz, and a lifetime is τ = 1/(2π × width). These are the optical modes at Γ. The rule fails for a mode that is wider than its frequency, and overstates the isotopes' width in a flat branch. No separate long-range electric term is added to the phonons, so the splitting of longitudinal from transverse optical modes is missing at Γ and rough near it.

| Mode | THz | Width at 100 K | 300 K | 600 K | From isotopes | Lifetime at 300 K (ps) |
| --- | --- | --- | --- | --- | --- | --- |
| 4 | 0.47 | 0.0011 | 0.0036 | 0.0072 | 0.0000 | 44.7 |
| 5 | 0.70 | 0.0018 | 0.0059 | 0.0120 | 0.0000 | 26.8 |
| 6 | 0.72 | 0.0015 | 0.0049 | 0.0099 | 0.0000 | 32.4 |
| 7 | 0.81 | 0.0027 | 0.0093 | 0.0189 | 0.0000 | 17.2 |
| 8 | 0.86 | 0.0026 | 0.0092 | 0.0187 | 0.0000 | 17.4 |
| 9 | 0.88 | 0.0022 | 0.0073 | 0.0147 | 0.0000 | 21.8 |
| 10 | 1.01 | 0.0039 | 0.0124 | 0.0250 | 0.0000 | 12.8 |
| 11 | 1.04 | 0.0028 | 0.0090 | 0.0181 | 0.0000 | 17.6 |
| 12 | 1.15 | 0.0025 | 0.0094 | 0.0194 | 0.0001 | 16.9 |
| 13 | 1.21 | 0.0035 | 0.0120 | 0.0246 | 0.0001 | 13.1 |
| 14 | 1.27 | 0.0029 | 0.0100 | 0.0205 | 0.0001 | 15.7 |
| 15 | 1.36 | 0.0032 | 0.0119 | 0.0246 | 0.0002 | 13.1 |
| 16 | 1.38 | 0.0041 | 0.0131 | 0.0265 | 0.0002 | 12.0 |
| 17 | 1.52 | 0.0033 | 0.0133 | 0.0276 | 0.0001 | 11.8 |
| 18 | 1.53 | 0.0033 | 0.0111 | 0.0225 | 0.0002 | 14.2 |
| 19 | 1.63 | 0.0049 | 0.0168 | 0.0341 | 0.0008 | 9.02 |
| 20 | 1.66 | 0.0034 | 0.0141 | 0.0296 | 0.0002 | 11.1 |
| 21 | 1.69 | 0.0039 | 0.0134 | 0.0273 | 0.0004 | 11.6 |
| 22 | 1.73 | 0.0040 | 0.0135 | 0.0275 | 0.0004 | 11.4 |
| 23 | 1.82 | 0.0045 | 0.0168 | 0.0346 | 0.0005 | 9.20 |
| 24 | 1.84 | 0.0061 | 0.0225 | 0.0463 | 0.0011 | 6.72 |
| 25 | 1.92 | 0.0062 | 0.0244 | 0.0504 | 0.0009 | 6.31 |
| 26 | 2.03 | 0.0052 | 0.0238 | 0.0501 | 0.0005 | 6.56 |
| 27 | 2.11 | 0.0056 | 0.0196 | 0.0399 | 0.0012 | 7.65 |
| 28 | 2.14 | 0.0051 | 0.0174 | 0.0354 | 0.0008 | 8.76 |
| 29 | 2.18 | 0.0043 | 0.0146 | 0.0297 | 0.0013 | 10.0 |
| 30 | 2.27 | 0.0044 | 0.0203 | 0.0428 | 0.0007 | 7.59 |
| 31 | 2.32 | 0.0061 | 0.0212 | 0.0431 | 0.0010 | 7.19 |
| 32 | 2.39 | 0.0040 | 0.0168 | 0.0352 | 0.0006 | 9.13 |
| 33 | 2.46 | 0.0054 | 0.0207 | 0.0428 | 0.0016 | 7.13 |
| 34 | 2.51 | 0.0060 | 0.0226 | 0.0466 | 0.0018 | 6.51 |
| 35 | 2.56 | 0.0085 | 0.0403 | 0.0851 | 0.0012 | 3.84 |
| 36 | 2.59 | 0.0058 | 0.0207 | 0.0423 | 0.0014 | 7.22 |
| 37 | 2.68 | 0.0060 | 0.0213 | 0.0435 | 0.0018 | 6.88 |
| 38 | 2.68 | 0.0075 | 0.0312 | 0.0648 | 0.0030 | 4.66 |
| 39 | 2.73 | 0.0071 | 0.0238 | 0.0483 | 0.0023 | 6.10 |
| 40 | 2.77 | 0.0060 | 0.0205 | 0.0417 | 0.0031 | 6.75 |
| 41 | 2.82 | 0.0057 | 0.0206 | 0.0422 | 0.0018 | 7.09 |
| 42 | 2.90 | 0.0070 | 0.0252 | 0.0516 | 0.0014 | 5.98 |
| 43 | 3.00 | 0.0094 | 0.0331 | 0.0675 | 0.0038 | 4.32 |
| 44 | 3.01 | 0.0053 | 0.0212 | 0.0439 | 0.0010 | 7.16 |
| 45 | 3.04 | 0.0053 | 0.0217 | 0.0452 | 0.0009 | 7.03 |
| 46 | 3.08 | 0.0084 | 0.0346 | 0.0718 | 0.0012 | 4.44 |
| 47 | 3.11 | 0.0068 | 0.0280 | 0.0581 | 0.0016 | 5.37 |
| 48 | 3.22 | 0.0087 | 0.0311 | 0.0635 | 0.0034 | 4.61 |
| 49 | 3.23 | 0.0064 | 0.0216 | 0.0439 | 0.0019 | 6.77 |
| 50 | 3.29 | 0.0082 | 0.0364 | 0.0761 | 0.0027 | 4.07 |
| 51 | 3.39 | 0.0209 | 0.0889 | 0.1848 | 0.0013 | 1.76 |
| 52 | 3.46 | 0.0248 | 0.1037 | 0.2152 | 0.0013 | 1.52 |
| 53 | 3.53 | 0.0097 | 0.0313 | 0.0635 | 0.0020 | 4.77 |
| 54 | 3.61 | 0.0168 | 0.0533 | 0.1075 | 0.0044 | 2.76 |
| 55 | 3.73 | 0.0159 | 0.0741 | 0.1561 | 0.0055 | 2.00 |
| 56 | 3.75 | 0.0118 | 0.0412 | 0.0842 | 0.0025 | 3.64 |
| 57 | 3.85 | 0.0118 | 0.0402 | 0.0819 | 0.0030 | 3.68 |
| 58 | 3.92 | 0.0162 | 0.0745 | 0.1566 | 0.0038 | 2.03 |
| 59 | 4.05 | 0.0141 | 0.0637 | 0.1335 | 0.0116 | 2.12 |
| 60 | 4.05 | 0.0153 | 0.0571 | 0.1175 | 0.0060 | 2.52 |
| 61 | 4.08 | 0.0190 | 0.0658 | 0.1342 | 0.0063 | 2.21 |
| 62 | 4.12 | 0.0210 | 0.0702 | 0.1437 | 0.0046 | 2.13 |
| 63 | 4.30 | 0.0174 | 0.0632 | 0.1298 | 0.0022 | 2.43 |
| 64 | 4.44 | 0.0180 | 0.0649 | 0.1330 | 0.0095 | 2.14 |
| 65 | 4.58 | 0.0167 | 0.0532 | 0.1076 | 0.0062 | 2.68 |
| 66 | 4.62 | 0.0120 | 0.0429 | 0.0882 | 0.0097 | 3.03 |
| 67 | 4.79 | 0.0278 | 0.1130 | 0.2353 | 0.0021 | 1.38 |
| 68 | 4.80 | 0.0141 | 0.0432 | 0.0870 | 0.0029 | 3.45 |
| 69 | 4.88 | 0.0160 | 0.0504 | 0.1017 | 0.0093 | 2.67 |
| 70 | 4.90 | 0.0128 | 0.0421 | 0.0857 | 0.0016 | 3.64 |
| 71 | 5.08 | 0.0422 | 0.1708 | 0.3549 | 0.0010 | 0.926 |
| 72 | 5.18 | 0.0205 | 0.0679 | 0.1379 | 0.0041 | 2.21 |
| 73 | 5.28 | 0.0257 | 0.0802 | 0.1617 | 0.0023 | 1.93 |
| 74 | 5.29 | 0.0434 | 0.1706 | 0.3533 | 0.0003 | 0.931 |
| 75 | 5.44 | 0.0312 | 0.1012 | 0.2054 | 0.0087 | 1.45 |
| 76 | 5.52 | 0.0316 | 0.1158 | 0.2379 | 0.0030 | 1.34 |
| 77 | 5.67 | 0.0280 | 0.0785 | 0.1561 | 0.0038 | 1.93 |
| 78 | 5.80 | 0.0366 | 0.1038 | 0.2070 | 0.0053 | 1.46 |
| 79 | 5.87 | 0.0268 | 0.0780 | 0.1564 | 0.0034 | 1.95 |
| 80 | 5.98 | 0.0464 | 0.1672 | 0.3426 | 0.0003 | 0.950 |
| 81 | 6.00 | 0.0124 | 0.0442 | 0.0925 | 0.0076 | 3.08 |
| 82 | 6.01 | 0.0493 | 0.1954 | 0.4044 | 0.0018 | 0.807 |
| 83 | 6.17 | 0.0177 | 0.0548 | 0.1114 | 0.0064 | 2.60 |
| 84 | 6.47 | 0.0154 | 0.0444 | 0.0893 | 0.0072 | 3.08 |
| 85 | 6.65 | 0.0159 | 0.0707 | 0.1579 | 0.0005 | 2.23 |
| 86 | 6.83 | 0.0162 | 0.0620 | 0.1295 | 0.0058 | 2.35 |
| 87 | 6.86 | 0.0124 | 0.0419 | 0.0860 | 0.0106 | 3.03 |
| 88 | 6.91 | 0.0193 | 0.0817 | 0.1784 | 0.0029 | 1.88 |
| 89 | 7.16 | 0.0150 | 0.0690 | 0.1465 | 0.0543 | 1.29 |
| 90 | 7.27 | 0.0497 | 0.1455 | 0.2916 | 0.0070 | 1.04 |
| 91 | 7.35 | 0.0342 | 0.1029 | 0.2075 | 0.0044 | 1.48 |
| 92 | 7.53 | 0.0120 | 0.0431 | 0.0900 | 0.0024 | 3.50 |
| 93 | 7.93 | 0.0320 | 0.0937 | 0.1886 | 0.0110 | 1.52 |
| 94 | 8.30 | 0.0676 | 0.1723 | 0.3390 | 0.0096 | 0.875 |
| 95 | 8.49 | 0.0702 | 0.1752 | 0.3441 | 0.0308 | 0.773 |
| 96 | 8.75 | 0.0754 | 0.1879 | 0.3685 | 0.1026 | 0.548 |
| 97 | 9.05 | 0.0651 | 0.1599 | 0.3146 | 0.0185 | 0.892 |
| 98 | 9.22 | 0.0465 | 0.1192 | 0.2361 | 0.0087 | 1.24 |
| 99 | 9.33 | 0.0407 | 0.1028 | 0.2025 | 0.0129 | 1.38 |
| 100 | 9.46 | 0.0926 | 0.2168 | 0.4214 | 0.0134 | 0.691 |
| 101 | 9.56 | 0.0954 | 0.2355 | 0.4679 | 0.0091 | 0.651 |
| 102 | 9.76 | 0.0258 | 0.1001 | 0.2217 | 0.0099 | 1.45 |
| 103 | 9.89 | 0.0668 | 0.1594 | 0.3116 | 0.0139 | 0.918 |
| 104 | 9.93 | 0.0975 | 0.2293 | 0.4463 | 0.0154 | 0.650 |
| 105 | 9.96 | 0.1228 | 0.2817 | 0.5458 | 0.0152 | 0.536 |
| 106 | 10.28 | 0.0391 | 0.1123 | 0.2255 | 0.0002 | 1.41 |
| 107 | 10.34 | 0.0375 | 0.1180 | 0.2397 | 0.0044 | 1.30 |
| 108 | 10.57 | 0.0719 | 0.1644 | 0.3181 | 0.0000 | 0.968 |
| 109 | 10.61 | 0.0566 | 0.1495 | 0.2964 | 0.0329 | 0.873 |
| 110 | 10.69 | 0.0677 | 0.1529 | 0.2958 | 0.0060 | 1.00 |
| 111 | 10.80 | 0.0259 | 0.0760 | 0.1531 | 0.0004 | 2.08 |
| 112 | 10.94 | 0.0292 | 0.0829 | 0.1661 | 0.0013 | 1.89 |
| 113 | 10.98 | 0.0277 | 0.0791 | 0.1586 | 0.0080 | 1.83 |
| 114 | 11.05 | 0.0377 | 0.1112 | 0.2245 | 0.0043 | 1.38 |
| 115 | 11.13 | 0.0308 | 0.0929 | 0.1881 | 0.0039 | 1.64 |
| 116 | 11.70 | 0.0245 | 0.0590 | 0.1172 | 0.0320 | 1.75 |
| 117 | 12.08 | 0.0365 | 0.1958 | 0.4644 | 0.0004 | 0.811 |
| 118 | 12.20 | 0.0203 | 0.0547 | 0.1086 | 0.0226 | 2.06 |
| 119 | 12.70 | 0.0211 | 0.0551 | 0.1088 | 0.0645 | 1.33 |
| 120 | 13.43 | 0.0225 | 0.0495 | 0.0952 | 0.0939 | 1.11 |
| 121 | 14.00 | 0.0443 | 0.0877 | 0.1653 | 0.0801 | 0.949 |
| 122 | 14.33 | 0.0245 | 0.0538 | 0.1031 | 0.0266 | 1.98 |
| 123 | 14.68 | 0.0167 | 0.0347 | 0.0659 | 0.0404 | 2.12 |
| 124 | 14.89 | 0.0470 | 0.0943 | 0.1778 | 0.0223 | 1.36 |
| 125 | 15.27 | 0.0208 | 0.0502 | 0.0985 | 0.0250 | 2.12 |
| 126 | 15.50 | 0.0289 | 0.0610 | 0.1157 | 0.0298 | 1.75 |
| 127 | 15.72 | 0.0440 | 0.0863 | 0.1638 | 0.0258 | 1.42 |
| 128 | 15.88 | 0.0389 | 0.0842 | 0.1658 | 0.0119 | 1.66 |
| 129 | 15.99 | 0.0291 | 0.0638 | 0.1255 | 0.0005 | 2.48 |
| 130 | 20.48 | 0.0497 | 0.0801 | 0.1449 | 0.0531 | 1.19 |
| 131 | 20.49 | 0.0538 | 0.0871 | 0.1578 | 0.0421 | 1.23 |
| 132 | 21.28 | 0.1428 | 0.2229 | 0.3972 | 0.0754 | 0.534 |
| 133 | 31.32 | 0.0043 | 0.0079 | 0.0144 | 0.0281 | 4.42 |
| 134 | 31.58 | 0.0403 | 0.0764 | 0.1403 | 0.0214 | 1.63 |
| 135 | 33.13 | 0.0681 | 0.1261 | 0.2258 | 0.0054 | 1.21 |

Over the whole mesh at 300 K, with the branches numbered by frequency and the means weighted by heat capacity:

| Branch | Mean THz | Heat capacity (kJ/(m³ K)) | Mean speed (km/s) | Mean width (THz) | Particle conductivity (mW/(m K)) |
| --- | --- | --- | --- | --- | --- |
| 1 | 1.16 | 13.0 | 1.361 | 0.0227 | 255.8 |
| 2 | 1.30 | 13.0 | 1.172 | 0.0197 | 236.5 |
| 3 | 1.36 | 13.0 | 0.910 | 0.0229 | 105.8 |
| 4 | 1.46 | 13.1 | 1.013 | 0.0296 | 137.4 |
| 5 | 1.52 | 13.1 | 0.960 | 0.0254 | 79.4 |
| 6 | 1.62 | 13.0 | 1.184 | 0.0140 | 89.1 |
| 7 | 1.67 | 13.0 | 1.232 | 0.0158 | 124.2 |
| 8 | 1.75 | 13.0 | 1.085 | 0.0150 | 78.9 |
| 9 | 1.79 | 13.0 | 1.333 | 0.0151 | 176.5 |
| 10 | 1.86 | 13.0 | 1.330 | 0.0163 | 183.8 |
| 11 | 1.91 | 13.0 | 1.015 | 0.0169 | 72.7 |
| 12 | 1.96 | 13.0 | 0.833 | 0.0170 | 35.3 |
| 13 | 2.02 | 13.0 | 1.160 | 0.0169 | 122.1 |
| 14 | 2.09 | 13.0 | 1.090 | 0.0180 | 71.3 |
| 15 | 2.14 | 13.0 | 1.066 | 0.0176 | 82.9 |
| 16 | 2.19 | 13.0 | 1.124 | 0.0227 | 74.3 |
| 17 | 2.24 | 13.0 | 0.951 | 0.0203 | 44.7 |
| 18 | 2.29 | 13.0 | 0.917 | 0.0194 | 42.6 |
| 19 | 2.34 | 13.0 | 0.776 | 0.0214 | 31.8 |
| 20 | 2.39 | 13.0 | 0.838 | 0.0212 | 40.9 |
| 21 | 2.43 | 13.0 | 0.942 | 0.0213 | 54.3 |
| 22 | 2.47 | 13.0 | 0.865 | 0.0207 | 45.2 |
| 23 | 2.52 | 12.9 | 0.848 | 0.0220 | 38.1 |
| 24 | 2.56 | 12.9 | 0.690 | 0.0222 | 23.1 |
| 25 | 2.61 | 12.9 | 0.788 | 0.0246 | 23.7 |
| 26 | 2.66 | 12.9 | 0.881 | 0.0259 | 32.6 |
| 27 | 2.72 | 12.9 | 0.933 | 0.0242 | 34.7 |
| 28 | 2.76 | 12.9 | 0.946 | 0.0218 | 44.9 |
| 29 | 2.80 | 12.9 | 0.768 | 0.0223 | 26.4 |
| 30 | 2.85 | 12.9 | 0.719 | 0.0230 | 26.2 |
| 31 | 2.93 | 12.9 | 0.730 | 0.0287 | 21.7 |
| 32 | 2.98 | 12.9 | 0.706 | 0.0263 | 19.9 |
| 33 | 3.03 | 12.9 | 0.714 | 0.0258 | 20.9 |
| 34 | 3.08 | 12.9 | 0.728 | 0.0268 | 22.6 |
| 35 | 3.13 | 12.9 | 0.670 | 0.0328 | 15.3 |
| 36 | 3.17 | 12.8 | 0.740 | 0.0299 | 22.8 |
| 37 | 3.21 | 12.8 | 0.750 | 0.0334 | 21.0 |
| 38 | 3.25 | 12.8 | 0.785 | 0.0313 | 21.7 |
| 39 | 3.34 | 12.8 | 0.789 | 0.0309 | 26.7 |
| 40 | 3.38 | 12.8 | 0.781 | 0.0322 | 21.1 |
| 41 | 3.44 | 12.8 | 0.817 | 0.0344 | 25.9 |
| 42 | 3.50 | 12.8 | 0.720 | 0.0361 | 16.3 |
| 43 | 3.57 | 12.8 | 0.441 | 0.0491 | 4.4 |
| 44 | 3.62 | 12.8 | 0.501 | 0.0419 | 9.1 |
| 45 | 3.67 | 12.8 | 0.824 | 0.0445 | 48.3 |
| 46 | 3.72 | 12.7 | 0.908 | 0.0434 | 38.8 |
| 47 | 3.78 | 12.7 | 0.656 | 0.0506 | 14.0 |
| 48 | 3.83 | 12.7 | 0.753 | 0.0452 | 20.4 |
| 49 | 3.88 | 12.7 | 0.718 | 0.0470 | 20.2 |
| 50 | 3.92 | 12.7 | 0.638 | 0.0494 | 19.9 |
| 51 | 3.98 | 12.7 | 0.701 | 0.0544 | 18.2 |
| 52 | 4.03 | 12.7 | 0.574 | 0.0516 | 8.2 |
| 53 | 4.10 | 12.7 | 0.528 | 0.0589 | 5.3 |
| 54 | 4.14 | 12.7 | 0.517 | 0.0495 | 13.3 |
| 55 | 4.22 | 12.6 | 0.644 | 0.0578 | 20.6 |
| 56 | 4.26 | 12.6 | 0.434 | 0.0597 | 3.3 |
| 57 | 4.33 | 12.6 | 0.597 | 0.0584 | 8.3 |
| 58 | 4.40 | 12.6 | 0.564 | 0.0579 | 10.4 |
| 59 | 4.47 | 12.6 | 0.734 | 0.0658 | 34.6 |
| 60 | 4.49 | 12.6 | 0.763 | 0.0578 | 25.8 |
| 61 | 4.54 | 12.6 | 0.507 | 0.0594 | 4.1 |
| 62 | 4.60 | 12.5 | 0.508 | 0.0681 | 5.1 |
| 63 | 4.65 | 12.5 | 0.282 | 0.0682 | 1.5 |
| 64 | 4.73 | 12.5 | 0.319 | 0.0662 | 2.5 |
| 65 | 4.78 | 12.5 | 0.593 | 0.0668 | 8.8 |
| 66 | 4.87 | 12.5 | 0.490 | 0.0764 | 10.6 |
| 67 | 4.94 | 12.5 | 0.492 | 0.0663 | 4.4 |
| 68 | 5.02 | 12.4 | 0.718 | 0.0673 | 17.5 |
| 69 | 5.08 | 12.4 | 0.566 | 0.0571 | 7.6 |
| 70 | 5.23 | 12.4 | 0.207 | 0.1085 | 0.6 |
| 71 | 5.30 | 12.4 | 0.331 | 0.1006 | 1.7 |
| 72 | 5.39 | 12.3 | 0.347 | 0.1013 | 2.1 |
| 73 | 5.46 | 12.3 | 0.291 | 0.1061 | 1.2 |
| 74 | 5.57 | 12.3 | 0.412 | 0.1852 | 1.1 |
| 75 | 5.62 | 12.3 | 0.255 | 0.1453 | 0.5 |
| 76 | 5.92 | 12.2 | 0.634 | 0.1072 | 4.3 |
| 77 | 6.10 | 12.1 | 0.670 | 0.1025 | 5.6 |
| 78 | 6.22 | 12.1 | 0.769 | 0.1382 | 7.3 |
| 79 | 6.43 | 12.0 | 0.913 | 0.1645 | 12.8 |
| 80 | 6.50 | 12.0 | 0.630 | 0.1355 | 2.8 |
| 81 | 6.58 | 12.0 | 0.623 | 0.1248 | 4.9 |
| 82 | 6.69 | 11.9 | 0.368 | 0.1685 | 0.7 |
| 83 | 6.81 | 11.9 | 1.115 | 0.1339 | 11.7 |
| 84 | 6.99 | 11.8 | 0.311 | 0.1485 | 1.2 |
| 85 | 7.07 | 11.8 | 0.436 | 0.1541 | 1.3 |
| 86 | 7.20 | 11.8 | 0.865 | 0.1622 | 4.8 |
| 87 | 7.29 | 11.7 | 0.819 | 0.1651 | 9.5 |
| 88 | 7.35 | 11.7 | 0.640 | 0.1391 | 3.5 |
| 89 | 7.47 | 11.7 | 0.628 | 0.1248 | 4.9 |
| 90 | 7.59 | 11.6 | 0.527 | 0.1329 | 2.1 |
| 91 | 7.76 | 11.6 | 0.655 | 0.1697 | 3.1 |
| 92 | 7.88 | 11.5 | 0.626 | 0.1838 | 3.5 |
| 93 | 8.11 | 11.4 | 0.369 | 0.2490 | 1.7 |
| 94 | 8.33 | 11.3 | 0.558 | 0.2049 | 1.6 |
| 95 | 8.59 | 11.2 | 0.395 | 0.2320 | 0.6 |
| 96 | 8.70 | 11.2 | 0.207 | 0.2428 | 0.2 |
| 97 | 8.94 | 11.1 | 0.270 | 0.1739 | 0.5 |
| 98 | 9.02 | 11.1 | 0.246 | 0.1911 | 0.3 |
| 99 | 9.10 | 11.0 | 0.338 | 0.2287 | 0.6 |
| 100 | 9.24 | 11.0 | 0.438 | 0.2115 | 0.9 |
| 101 | 9.38 | 10.9 | 0.278 | 0.2183 | 0.4 |
| 102 | 9.56 | 10.8 | 0.256 | 0.2225 | 0.4 |
| 103 | 9.63 | 10.8 | 0.349 | 0.2198 | 0.6 |
| 104 | 9.66 | 10.8 | 0.348 | 0.1971 | 0.6 |
| 105 | 9.84 | 10.7 | 0.463 | 0.2384 | 0.7 |
| 106 | 10.19 | 10.6 | 0.301 | 0.2689 | 0.5 |
| 107 | 10.36 | 10.5 | 0.438 | 0.2888 | 1.8 |
| 108 | 11.04 | 10.2 | 0.616 | 0.2479 | 3.0 |
| 109 | 11.17 | 10.1 | 0.588 | 1.0130 | 2.8 |
| 110 | 11.31 | 10.1 | 0.650 | 0.4434 | 2.6 |
| 111 | 11.52 | 10.0 | 0.777 | 0.1839 | 4.6 |
| 112 | 11.79 | 9.8 | 0.969 | 0.2181 | 4.9 |
| 113 | 11.92 | 9.8 | 1.144 | 0.1540 | 10.8 |
| 114 | 12.04 | 9.7 | 1.000 | 0.1426 | 6.9 |
| 115 | 12.21 | 9.6 | 1.378 | 0.3203 | 12.8 |
| 116 | 12.37 | 9.6 | 0.899 | 0.2321 | 6.5 |
| 117 | 12.58 | 9.5 | 0.655 | 0.2155 | 3.7 |
| 118 | 12.75 | 9.4 | 1.314 | 0.1748 | 13.5 |
| 119 | 13.01 | 9.3 | 0.251 | 0.1335 | 0.6 |
| 120 | 13.24 | 9.2 | 0.584 | 0.2934 | 2.9 |
| 121 | 13.55 | 9.0 | 0.749 | 0.2106 | 2.7 |
| 122 | 13.75 | 8.9 | 0.678 | 0.2671 | 4.0 |
| 123 | 13.97 | 8.8 | 0.944 | 0.1548 | 5.7 |
| 124 | 14.06 | 8.8 | 0.807 | 0.1589 | 4.2 |
| 125 | 14.31 | 8.6 | 1.206 | 0.1612 | 9.6 |
| 126 | 14.46 | 8.5 | 1.158 | 0.1368 | 8.5 |
| 127 | 14.63 | 8.5 | 1.316 | 0.2768 | 14.2 |
| 128 | 14.82 | 8.4 | 1.242 | 0.1716 | 11.5 |
| 129 | 15.12 | 8.2 | 1.382 | 0.1449 | 12.2 |
| 130 | 19.79 | 6.0 | 0.848 | 0.3061 | 2.3 |
| 131 | 20.11 | 5.9 | 0.496 | 0.2615 | 0.5 |
| 132 | 20.93 | 5.6 | 0.423 | 0.4373 | 0.2 |
| 133 | 30.54 | 2.4 | 0.880 | 0.1929 | 4.4 |
| 134 | 31.04 | 2.3 | 0.796 | 0.2195 | 1.3 |
| 135 | 31.72 | 2.1 | 1.492 | 0.1717 | 2.4 |

The heat capacity comes to 1.55 MJ/(m³ K), and the last column to 3.34 W/(m K). The mean mode moves at 0.72 km/s and has a width of 0.11 THz, against a mean spacing between branches of 33.14/135 = 0.25 THz. Weighted by the particle conductivity, the median speed is 1.72 km/s, the median lifetime 11 ps and the median mean free path 19 nm.

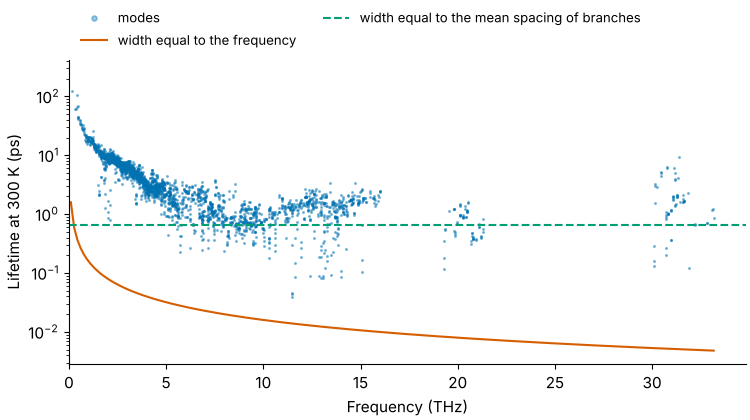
The lifetimes at 300 K of 2,500 modes of S2, picked at random from the mesh's distinct wave vectors. Modes below the dashed line overlap their neighbours, as do some above it where branches crowd. Below the solid line a mode would hardly oscillate, and none of those drawn lies there.

#### The conductivity

Conductivities are in W/(m K). x, y and z are the Cartesian axes in which the conventional cell's unit vectors are a = (1.000, −0.001, −0.001), b = (0.001, 1.000, 0.000), c = (0.001, 0.191, 0.982).

| T (K) | xx | yy | zz | yz | xz | xy | Mean as particles | Mean between branches | Mean in total | Width ÷ frequency, capped at 100%, mean by heat capacity |
| --- | --- | --- | --- | --- | --- | --- | --- | --- | --- | --- |
| 50 | 47.312 | 4.450 | 4.196 | −1.767 | −0.050 | −0.030 | 18.624 | 0.028 | 18.652 | 0.1% |
| 100 | 25.240 | 1.946 | 1.788 | −0.751 | −0.027 | −0.016 | 9.562 | 0.096 | 9.658 | 0.3% |
| 150 | 17.327 | 1.289 | 1.165 | −0.494 | −0.019 | −0.011 | 6.447 | 0.146 | 6.594 | 0.5% |
| 200 | 13.352 | 0.993 | 0.882 | −0.379 | −0.014 | −0.009 | 4.897 | 0.179 | 5.076 | 0.7% |
| 300 | 9.327 | 0.721 | 0.617 | −0.274 | −0.010 | −0.006 | 3.338 | 0.217 | 3.555 | 1.1% |
| 400 | 7.261 | 0.597 | 0.493 | −0.226 | −0.008 | −0.005 | 2.546 | 0.238 | 2.783 | 1.5% |
| 500 | 5.990 | 0.527 | 0.422 | −0.199 | −0.006 | −0.004 | 2.061 | 0.252 | 2.313 | 1.9% |
| 600 | 5.125 | 0.484 | 0.378 | −0.182 | −0.006 | −0.003 | 1.733 | 0.262 | 1.996 | 2.3% |
| 750 | 4.243 | 0.446 | 0.336 | −0.166 | −0.005 | −0.003 | 1.400 | 0.275 | 1.675 | 2.8% |
| 900 | 3.643 | 0.423 | 0.312 | −0.155 | −0.004 | −0.002 | 1.175 | 0.284 | 1.459 | 3.4% |

At 300 K the principal values are 0.390, 0.949 and 9.33, and the terms between branches give 6% of the mean. From 300 to 600 K the mean goes as T to the power −0.83, where particles with a classical heat capacity would give −1. The value at 50 K hangs on few modes, and is the least sure.

With the heat capacity C, the mean conductivity gives the diffusivity κ/C, which sets how fast a change of temperature spreads, and the effusivity √(κC), which sets how much heat a surface takes up.

| T (K) | κ (W/(m K)) | C (MJ/(m³ K)) | Diffusivity (mm²/s) | Effusivity (W √s/(m² K)) |
| --- | --- | --- | --- | --- |
| 100 | 9.66 | 0.954 | 10.1 | 3040 |
| 300 | 3.55 | 1.55 | 2.29 | 2350 |
| 600 | 2.00 | 1.70 | 1.17 | 1840 |

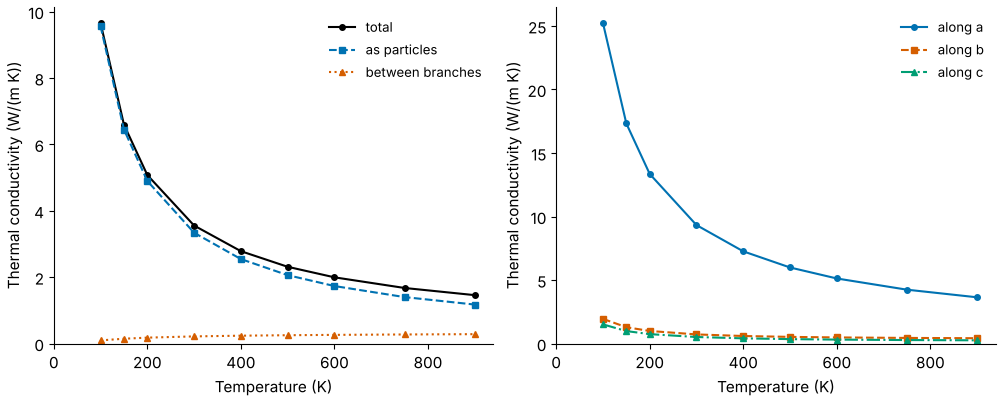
The lattice's thermal conductivity of S2, from the first run (on a mesh, with Lorentzian lines), as the mean over directions with its two parts (left), and in total along the conventional cell's axes (right).

#### Which phonons carry it

| Frequency (THz) | Particle conductivity at 300 K (mW/(m K)) |
| --- | --- |
| 0.00 to 1.66 | 1580.6 |
| 1.66 to 3.32 | 1070.1 |
| 3.32 to 4.98 | 400.1 |
| 4.98 to 6.63 | 68.9 |
| 6.63 to 8.29 | 49.8 |
| 8.29 to 9.95 | 7.4 |
| 9.95 to 11.61 | 27.2 |
| 11.61 to 13.27 | 48.8 |
| 13.27 to 14.93 | 43.8 |
| 14.93 to 16.59 | 30.6 |
| 16.59 to 18.24 | 0.0 |
| 18.24 to 19.90 | 1.1 |
| 19.90 to 21.56 | 1.9 |
| 21.56 to 23.22 | 0.0 |
| 23.22 to 24.88 | 0.0 |
| 24.88 to 26.54 | 0.0 |
| 26.54 to 28.20 | 0.0 |
| 28.20 to 29.85 | 0.0 |
| 29.85 to 31.51 | 5.5 |
| 31.51 to 33.17 | 2.6 |

| Mean free path up to (nm) | Share of the particle conductivity |
| --- | --- |
| 0.48 | 0.2% |
| 0.96 | 0.9% |
| 1.9 | 2.9% |
| 3.9 | 9.0% |
| 7.7 | 20.5% |
| 15 | 43.1% |
| 31 | 68.0% |
| 62 | 84.7% |
| 124 | 95.5% |

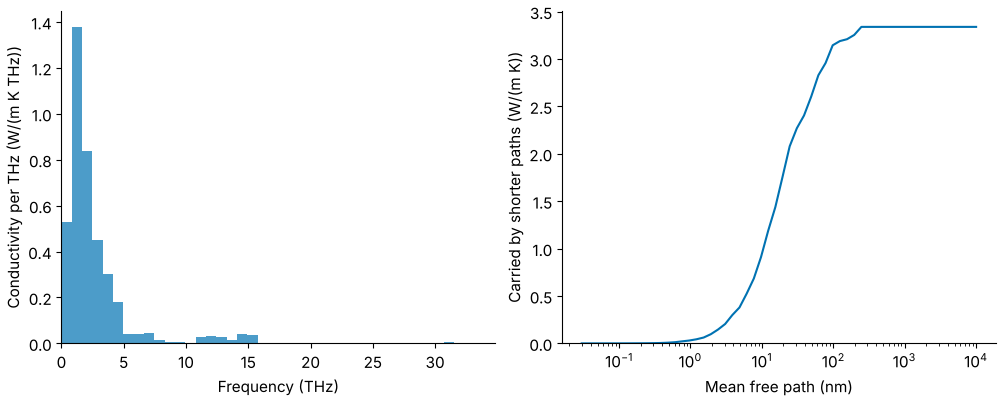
Which phonons of S2 carry the particle part of the conductivity at 300 K, by frequency (left) and accumulated over mean free path (right). Half of it comes from under 1.8 THz, and half from paths shorter than 19 nm.

Walls a distance L apart add a rate of about v/L to each mode. This is the mean conductivity with them, taking the terms between branches as unchanged, beside that of an isotopically pure crystal.

| T (K) | Large crystal | L = 10 nm | L = 30 nm | L = 100 nm | L = 1,000 nm | No isotopes |
| --- | --- | --- | --- | --- | --- | --- |
| 100 | 9.66 | 1.60 | 3.15 | 5.40 | 8.67 | 10.9 |
| 300 | 3.55 | 1.48 | 2.19 | 2.86 | 3.45 | 3.75 |
| 600 | 2.00 | 1.17 | 1.52 | 1.79 | 1.97 | 2.09 |

#### Convergence

At 300 K, as means over directions in W/(m K):

| Run | Wave vectors | Range of the constants (Å) | As particles | Between branches | Total |
| --- | --- | --- | --- | --- | --- |
| Main | 117 | 6.40 | 3.338 | 0.217 | 3.555 |
| Coarser mesh | 40 | 6.40 | 2.865 | 0.226 | 3.091 |
| Coarser mesh and shorter range | 40 | 5.25 | 2.981 | 0.224 | 3.206 |

The bar below also uses the test against r²SCAN+rVV10 that was made for the thermal expansion, in which the potential's harmonic forces were 1.02 times DFT's, and its anharmonic ones 1.03 times.

The runs' differences give an error bar on the mean at 300 K. Where the finer mesh gives more, what a mesh misses is taken to go as its spacing. The particle part goes as the harmonic constants to the power 3.5, over the square of the cubic ones, and the coherence roughly as the root of the harmonic ones. Scaling each set to match DFT's forces gives the last two rows.

| Source | Arithmetic | Change (W/(m K)) |
| --- | --- | --- |
| Mesh, carried on to an endless one | (3.555 − 3.091)/(∛(117/40) − 1) | 1.079 |
| Range of the constants | 3.206 − 3.091 | 0.115 |
| The potential against DFT, in the particle part | 3.338 × (1.03²/1.02^3.5 − 1) | −0.034 |
| The potential against DFT, in the coherence | 0.217 × (1/√1.02 − 1) | −0.002 |

The root of the sum of their squares is 1.086 W/(m K).

A finite mesh misses the longest sound waves, and relaxation times treat collisions that keep the crystal momentum as if they resisted the flow. Both tend to make the value too low, and leaving out four-phonon scattering and defects makes it too high.

### The polymorph's values

At 300 K the mean is 3.6 ± 1.1 W/(m K). That bar is the mean's alone, and covers the mesh and the range of the third-order constants, and the potential's difference from DFT. It doesn't cover the harmonic supercell's size, four-phonon scattering, the shift of frequencies with temperature or defects, which may matter more.

At 300 K S2 conducts 9.33, 0.721 and 0.518 W/(m K) along its conventional axes a, b and c. Half of its particle part comes from mean free paths under 19 nm, and grains of 30 nm would bring the mean down to 2.19 W/(m K).

Along the cell's longest repeat S2 conducts 0.617 W/(m K) at 300 K on the main mesh, and 0.106 on the coarser one. The main mesh is fine along that line and coarse across it, which can overstate the sound waves that run that way. So that value and the anisotropy aren't converged. In S2 a coarser mesh changes the value at 300 K by −13%, so it isn't converged to better than that. No separate long-range electric term is added to the phonons, so the splitting of longitudinal from transverse optical modes is missing at Γ and rough near it. The values are for a perfect crystal, and assume that the phase survives at each temperature.

## Powder patterns and thermal motion of polymorph S2

DFT here is VASP in r²SCAN+rVV10.

The phonons here are calculated in the learned interatomic potential that was used for the structure search.

A powder pattern is how a laboratory would recognise the phase. The lines' places follow from the cell by Bragg's law, λ = 2d sin θ, and their strengths from the structure factor F = Σ f·exp(−2π² g·U·g)·exp(2πi g·r), summed over the atoms. Here g is the reciprocal vector of length 1/d, r an atom's place, U its tensor of mean square displacements, and f its scattering strength. For X-rays f starts at the atomic number and falls with sin θ/λ, and for neutrons it's a fixed length, which doesn't grow with the atomic number. Both come from standard tables for neutral, natural atoms. The wavelength is set to λ = 1.5406 Å (copper Kα₁) throughout.

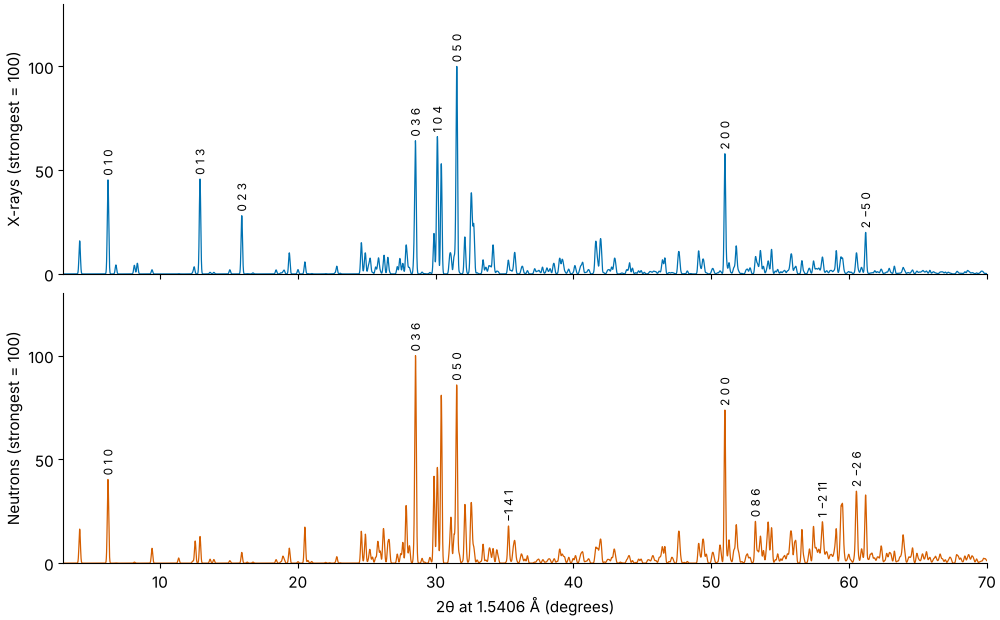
The calculated powder pattern of S2, for X-rays (top) and neutrons (bottom). Lines are given a full width of 0.12°, and some strong peaks are labelled, in the conventional cell of S2, by the reflection that adds the most at their top.

### Polymorph S2

DFT's static cell, in P1, has a = 3.569, b = 14.376 and c = 21.426 Å, with α = 79.0°, β = 89.9° and γ = 89.9°. The thermal strain comes from the learned potential's phonons in twelve strained cells. To first order it is the elastic compliance times Σ E·γ/V, where E is a mode's energy with its zero-point part, γ its Grüneisen tensor and V the volume. At 300 K that gives 0.28%, 0.42% and 0.46% along a, b and c. The cell then has a = 3.579, b = 14.437 and c = 21.525 Å, with α = 78.9°, β = 89.9° and γ = 89.9°, which is 1.2% larger in volume. The fractional coordinates are left as DFT's.

#### Thermal motion

An atom of mass m has U = Σ E·e·e*/(m·ω²), averaged over the mesh's wave vectors and summed over the branches, where E is a mode's energy with its zero-point part and e the atom's part of its eigenvector. These come from the learned potential's harmonic phonons, on a mesh of 20×6×4. A finite mesh misses a little of the longest waves' motion. At 300 K the distinct sites have the following, in Å², with B = 8π²U for the mean.

| Element and Wyckoff letter | x | y | z | Least U | Middle | Greatest | Mean U | B |
| --- | --- | --- | --- | --- | --- | --- | --- | --- |
| O a | 0.3262 | 0.1723 | 0.4881 | 0.0088 | 0.0180 | 0.0207 | 0.0158 | 1.25 |
| O a | 0.3313 | 0.3771 | 0.8357 | 0.0121 | 0.0174 | 0.0224 | 0.0173 | 1.37 |
| O a | 0.3329 | 0.1977 | 0.8270 | 0.0085 | 0.0189 | 0.0230 | 0.0168 | 1.33 |
| Si a | 0.8286 | 0.3019 | 0.1113 | 0.0083 | 0.0104 | 0.0143 | 0.0110 | 0.87 |
| Si a | 0.8273 | 0.4970 | 0.1989 | 0.0097 | 0.0110 | 0.0153 | 0.0120 | 0.95 |
| Si a | 0.8275 | 0.0821 | 0.2345 | 0.0080 | 0.0094 | 0.0154 | 0.0109 | 0.86 |
| Si a | 0.3264 | 0.2869 | 0.4547 | 0.0086 | 0.0089 | 0.0151 | 0.0109 | 0.86 |
| Si a | 0.3254 | 0.1054 | 0.5579 | 0.0083 | 0.0086 | 0.0147 | 0.0106 | 0.83 |
| Si a | 0.3327 | 0.3059 | 0.7855 | 0.0086 | 0.0100 | 0.0145 | 0.0110 | 0.87 |
| Si a | 0.3296 | 0.4878 | 0.8463 | 0.0089 | 0.0105 | 0.0137 | 0.0110 | 0.87 |
| Si a | 0.3299 | 0.9036 | 0.9849 | 0.0094 | 0.0096 | 0.0168 | 0.0119 | 0.94 |
| Si a | 0.3321 | 0.1390 | 0.8999 | 0.0092 | 0.0094 | 0.0151 | 0.0112 | 0.89 |
| Ti a | 0.8287 | 0.7347 | 0.0873 | 0.0091 | 0.0095 | 0.0150 | 0.0112 | 0.89 |
| Ti a | 0.3272 | 0.9028 | 0.3312 | 0.0086 | 0.0086 | 0.0155 | 0.0109 | 0.86 |
| Ti a | 0.3256 | 0.5403 | 0.5230 | 0.0090 | 0.0101 | 0.0155 | 0.0115 | 0.91 |
| Ti a | 0.8265 | 0.7206 | 0.4263 | 0.0083 | 0.0088 | 0.0169 | 0.0113 | 0.89 |
| Ti a | 0.8254 | 0.9223 | 0.6493 | 0.0084 | 0.0088 | 0.0158 | 0.0110 | 0.87 |
| Ti a | 0.3263 | 0.7506 | 0.7537 | 0.0095 | 0.0095 | 0.0167 | 0.0119 | 0.94 |
| Se a | 0.8289 | 0.5619 | 0.0946 | 0.0102 | 0.0159 | 0.0167 | 0.0142 | 1.12 |
| Se a | 0.3276 | 0.7373 | 0.3342 | 0.0098 | 0.0104 | 0.0125 | 0.0109 | 0.86 |
| Se a | 0.8280 | 0.9244 | 0.2378 | 0.0101 | 0.0102 | 0.0126 | 0.0110 | 0.87 |
| Se a | 0.3291 | 0.3532 | 0.0457 | 0.0086 | 0.0100 | 0.0207 | 0.0131 | 1.03 |
| Se a | 0.3264 | 0.5298 | 0.2599 | 0.0107 | 0.0128 | 0.0189 | 0.0141 | 1.12 |
| Se a | 0.3279 | 0.7566 | 0.1595 | 0.0109 | 0.0127 | 0.0207 | 0.0147 | 1.16 |
| Se a | 0.8290 | 0.9335 | 0.0482 | 0.0101 | 0.0120 | 0.0149 | 0.0123 | 0.97 |
| Se a | 0.3266 | 0.1145 | 0.2970 | 0.0083 | 0.0136 | 0.0146 | 0.0122 | 0.96 |
| Se a | 0.8276 | 0.3350 | 0.2097 | 0.0103 | 0.0139 | 0.0178 | 0.0140 | 1.10 |
| Se a | 0.8289 | 0.1384 | 0.1296 | 0.0101 | 0.0143 | 0.0157 | 0.0134 | 1.06 |
| Se a | 0.8268 | 0.5529 | 0.4289 | 0.0102 | 0.0107 | 0.0137 | 0.0116 | 0.91 |
| Se a | 0.8264 | 0.7571 | 0.6572 | 0.0100 | 0.0109 | 0.0135 | 0.0114 | 0.90 |
| Se a | 0.3261 | 0.9505 | 0.5547 | 0.0098 | 0.0100 | 0.0122 | 0.0106 | 0.84 |
| Se a | 0.8271 | 0.3119 | 0.3856 | 0.0090 | 0.0114 | 0.0254 | 0.0153 | 1.21 |
| Se a | 0.8246 | 0.5411 | 0.6001 | 0.0109 | 0.0124 | 0.0180 | 0.0138 | 1.09 |
| Se a | 0.3255 | 0.7280 | 0.5058 | 0.0097 | 0.0099 | 0.0127 | 0.0108 | 0.85 |
| Se a | 0.8262 | 0.9183 | 0.4080 | 0.0090 | 0.0115 | 0.0128 | 0.0111 | 0.88 |
| Se a | 0.8246 | 0.1319 | 0.6211 | 0.0085 | 0.0127 | 0.0155 | 0.0122 | 0.96 |
| Se a | 0.3260 | 0.3624 | 0.5364 | 0.0108 | 0.0164 | 0.0192 | 0.0155 | 1.22 |
| Se a | 0.3274 | 0.5775 | 0.7483 | 0.0104 | 0.0159 | 0.0175 | 0.0146 | 1.15 |
| Se a | 0.3298 | 0.7464 | 0.9900 | 0.0112 | 0.0117 | 0.0139 | 0.0122 | 0.97 |
| Se a | 0.3323 | 0.9861 | 0.8840 | 0.0109 | 0.0136 | 0.0147 | 0.0131 | 1.03 |
| Se a | 0.8334 | 0.3265 | 0.7178 | 0.0102 | 0.0115 | 0.0272 | 0.0163 | 1.29 |
| Se a | 0.8288 | 0.5059 | 0.9112 | 0.0091 | 0.0125 | 0.0222 | 0.0146 | 1.15 |
| Se a | 0.8249 | 0.7541 | 0.8301 | 0.0106 | 0.0127 | 0.0254 | 0.0163 | 1.28 |
| Se a | 0.3244 | 0.9405 | 0.7260 | 0.0100 | 0.0117 | 0.0132 | 0.0117 | 0.92 |
| Se a | 0.8313 | 0.1829 | 0.9553 | 0.0098 | 0.0141 | 0.0223 | 0.0154 | 1.22 |

| T (K) | Mean U of O | Mean U of Si | Mean U of Ti | Mean U of Se |
| --- | --- | --- | --- | --- |
| 0 | 0.0041 | 0.0023 | 0.0021 | 0.0020 |
| 100 | 0.0070 | 0.0046 | 0.0044 | 0.0048 |
| 200 | 0.0116 | 0.0078 | 0.0078 | 0.0089 |
| 300 | 0.0166 | 0.0112 | 0.0113 | 0.0132 |
| 400 | 0.0218 | 0.0146 | 0.0149 | 0.0175 |
| 600 | 0.0322 | 0.0217 | 0.0222 | 0.0261 |
| 900 | 0.0479 | 0.0323 | 0.0332 | 0.0391 |

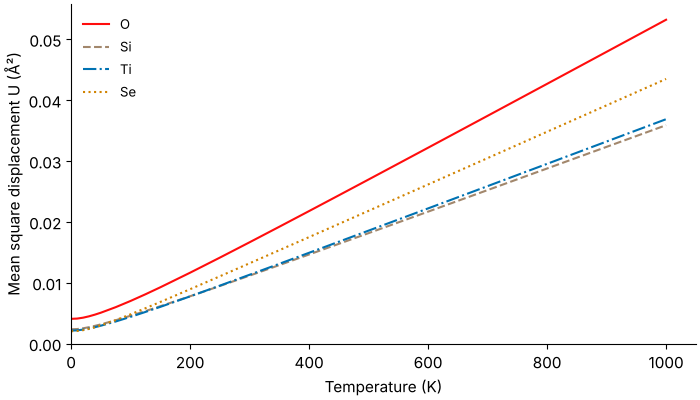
The harmonic mean square displacement along one direction in S2, averaged over directions and over each element's atoms. What remains at 0 K is zero-point motion.

#### The strongest X-ray line, worked through

For 0 5 0, d = 2.8337 Å, so 2θ = 31.55° and sin θ/λ = 0.1764 per Å. Each element's sum is over its atoms in the calculated cell of 45, and holds their phases and thermal factors.

| Element | f (electrons) | Sum, real part | Imaginary part |
| --- | --- | --- | --- |
| O | 6.02 | 2.327 | −1.455 |
| Si | 10.15 | −7.778 | −0.064 |
| Ti | 16.78 | −3.219 | −4.072 |
| Se | 27.97 | −4.952 | −20.569 |

Adding f times each sum gives |F| = 701.9 electrons. The line's strength is |F|² times the number of equivalent reflections, 2, times the Lorentz and polarisation factor (1 + cos²2θ)/(sin²θ·cos θ) = 24.3. Neutrons have the same form without the factor 1 + cos²2θ.

#### Lines

From 2θ = 3.1° to 70°, 422 distinct reflections reach 1% of the strongest for X-rays or for neutrons. These are the 150 strongest. Reflections that overlap are listed apart.

| h k l | d (Å) | 2θ (°) | Equivalents | X-ray F (electrons) | X-ray strength (strongest = 100) | Neutron F (fm) | Neutron strength (strongest = 100) |
| --- | --- | --- | --- | --- | --- | --- | --- |
| 0 0 1 | 21.1248 | 4.18 | 2 | 38.1 | 18.2 | 11.8 | 18.3 |
| 0 1 0 | 14.1684 | 6.23 | 2 | 96.0 | 51.9 | 27.7 | 45.0 |
| 0 1 1 | 12.9749 | 6.81 | 2 | 32.4 | 5.0 | 1.5 | 0.1 |
| 0 1 −1 | 10.8436 | 8.15 | 2 | 38.1 | 4.8 | 4.0 | 0.5 |
| 0 0 2 | 10.5624 | 8.36 | 2 | 43.5 | 5.9 | 1.4 | 0.1 |
| 0 1 2 | 9.3739 | 9.43 | 2 | 30.7 | 2.3 | 17.6 | 8.0 |
| 0 2 0 | 7.0842 | 12.48 | 2 | 52.5 | 3.8 | 4.0 | 0.2 |
| 0 0 3 | 7.0416 | 12.56 | 2 | 9.5 | 0.1 | 28.5 | 11.8 |
| 0 1 3 | 6.8515 | 12.91 | 2 | 200.7 | 52.3 | 32.2 | 14.3 |
| 0 2 3 | 5.5555 | 15.94 | 2 | 194.8 | 32.1 | 25.2 | 5.8 |
| 0 2 −3 | 4.5745 | 19.39 | 2 | 143.4 | 11.6 | 36.0 | 8.0 |
| 0 3 3 | 4.3250 | 20.52 | 2 | 114.9 | 6.6 | 59.1 | 19.4 |
| 0 2 −4 | 3.8914 | 22.83 | 2 | 102.7 | 4.2 | 27.7 | 3.5 |
| 0 3 −3 | 3.6145 | 24.61 | 2 | 205.6 | 14.5 | 63.4 | 15.7 |
| 0 4 2 | 3.5712 | 24.91 | 2 | 173.3 | 10.1 | 62.1 | 14.7 |
| 0 4 0 | 3.5421 | 25.12 | 2 | 107.1 | 3.8 | 17.7 | 1.2 |
| 0 0 6 | 3.5208 | 25.28 | 2 | 131.5 | 5.6 | 26.4 | 2.6 |
| 1 1 1 | 3.4517 | 25.79 | 2 | 77.5 | 1.9 | 38.0 | 5.1 |
| −1 1 1 | 3.4486 | 25.81 | 2 | 76.3 | 1.8 | 38.5 | 5.3 |
| 0 4 3 | 3.4404 | 25.88 | 2 | 152.8 | 7.2 | 32.7 | 3.8 |
| 0 2 6 | 3.4257 | 25.99 | 2 | 68.5 | 1.4 | 41.8 | 6.1 |
| 1 −1 1 | 3.3990 | 26.20 | 2 | 59.1 | 1.1 | 44.3 | 6.8 |
| 1 1 −1 | 3.3983 | 26.20 | 2 | 59.8 | 1.1 | 44.4 | 6.8 |
| 1 0 2 | 3.3915 | 26.26 | 2 | 118.1 | 4.2 | 34.7 | 4.1 |
| 1 0 −2 | 3.3879 | 26.28 | 2 | 118.6 | 4.2 | 33.8 | 3.9 |
| 0 2 −5 | 3.3564 | 26.54 | 2 | 174.4 | 8.9 | 51.1 | 8.8 |
| 1 1 2 | 3.3459 | 26.62 | 2 | 47.7 | 0.7 | 42.7 | 6.1 |
| −1 1 2 | 3.3413 | 26.66 | 2 | 45.3 | 0.6 | 41.5 | 5.8 |
| 0 1 −6 | 3.2731 | 27.22 | 2 | 120.2 | 4.0 | 38.9 | 4.9 |
| 1 −1 2 | 3.2527 | 27.40 | 2 | 120.9 | 4.0 | 6.4 | 0.1 |
| 1 1 −2 | 3.2506 | 27.42 | 2 | 121.3 | 4.0 | 6.9 | 0.2 |
| 0 4 4 | 3.2437 | 27.48 | 2 | 72.0 | 1.4 | 39.3 | 4.9 |
| 0 3 −4 | 3.2263 | 27.63 | 2 | 146.8 | 5.8 | 59.5 | 11.1 |
| 1 2 1 | 3.2015 | 27.84 | 2 | 163.5 | 7.1 | 67.9 | 14.2 |
| −1 2 1 | 3.1980 | 27.88 | 2 | 167.3 | 7.4 | 68.5 | 14.4 |
| 1 1 3 | 3.1749 | 28.08 | 2 | 80.8 | 1.7 | 41.0 | 5.1 |
| −1 1 3 | 3.1696 | 28.13 | 2 | 81.0 | 1.7 | 41.1 | 5.1 |
| 1 2 2 | 3.1361 | 28.44 | 2 | 169.0 | 7.2 | 40.7 | 4.9 |
| −1 2 2 | 3.1314 | 28.48 | 2 | 168.0 | 7.1 | 40.9 | 4.9 |
| 0 3 6 | 3.1246 | 28.54 | 2 | 517.6 | 67.4 | 184.5 | 100.0 |
| 1 2 −1 | 3.1191 | 28.60 | 2 | 75.4 | 1.4 | 50.1 | 7.4 |
| 1 −2 1 | 3.1187 | 28.60 | 2 | 78.0 | 1.5 | 50.6 | 7.5 |
| 1 −2 2 | 2.9873 | 29.89 | 2 | 216.4 | 10.7 | 93.1 | 23.4 |
| 1 2 −2 | 2.9865 | 29.89 | 2 | 212.6 | 10.3 | 91.9 | 22.8 |
| 1 1 4 | 2.9675 | 30.09 | 2 | 246.2 | 13.6 | 71.5 | 13.6 |
| 1 0 4 | 2.9651 | 30.11 | 2 | 363.6 | 29.6 | 77.1 | 15.8 |
| −1 1 4 | 2.9619 | 30.15 | 2 | 246.2 | 13.6 | 72.3 | 13.9 |
| 1 0 −4 | 2.9603 | 30.16 | 2 | 370.3 | 30.6 | 79.6 | 16.8 |
| 0 4 −3 | 2.9455 | 30.32 | 2 | 36.7 | 0.3 | 38.2 | 3.8 |
| 0 2 −6 | 2.9363 | 30.42 | 2 | 525.9 | 60.7 | 185.4 | 89.6 |
| 0 5 1 | 2.8824 | 31.00 | 2 | 134.2 | 3.8 | 39.9 | 4.0 |
| 0 5 2 | 2.8786 | 31.04 | 2 | 164.0 | 5.6 | 37.0 | 3.4 |
| 1 3 1 | 2.8729 | 31.11 | 2 | 148.4 | 4.6 | 71.1 | 12.6 |
| −1 3 1 | 2.8697 | 31.14 | 2 | 147.7 | 4.6 | 70.0 | 12.2 |
| 1 3 0 | 2.8535 | 31.32 | 2 | 139.8 | 4.0 | 54.2 | 7.2 |
| 1 −3 0 | 2.8514 | 31.35 | 2 | 141.7 | 4.1 | 55.0 | 7.5 |
| 1 3 2 | 2.8399 | 31.48 | 2 | 228.8 | 10.7 | 88.6 | 19.2 |
| −1 3 2 | 2.8357 | 31.52 | 2 | 223.8 | 10.2 | 87.4 | 18.6 |
| 0 5 0 | 2.8337 | 31.55 | 2 | 701.9 | 100.0 | 165.5 | 66.7 |
| 1 3 −1 | 2.7848 | 32.12 | 2 | 225.0 | 9.9 | 76.6 | 13.8 |
| 1 −3 1 | 2.7839 | 32.13 | 2 | 223.0 | 9.7 | 76.4 | 13.7 |
| 0 4 6 | 2.7778 | 32.20 | 2 | 119.9 | 2.8 | 69.6 | 11.4 |
| 1 1 5 | 2.7482 | 32.55 | 2 | 368.0 | 25.7 | 91.8 | 19.3 |
| −1 1 5 | 2.7428 | 32.62 | 2 | 364.6 | 25.1 | 90.4 | 18.7 |
| 0 5 −1 | 2.7401 | 32.65 | 2 | 189.2 | 6.7 | 39.5 | 3.6 |
| 1 0 5 | 2.7332 | 32.74 | 2 | 288.5 | 15.6 | 47.1 | 5.0 |
| 1 0 −5 | 2.7285 | 32.80 | 2 | 290.3 | 15.7 | 46.5 | 4.9 |
| 1 −3 2 | 2.6768 | 33.45 | 2 | 148.6 | 3.9 | 48.0 | 5.0 |
| 1 3 −2 | 2.6768 | 33.45 | 2 | 146.6 | 3.8 | 48.4 | 5.1 |
| 1 −1 5 | 2.6236 | 34.15 | 2 | 227.5 | 8.8 | 45.7 | 4.4 |
| 1 1 −5 | 2.6200 | 34.20 | 2 | 228.2 | 8.9 | 45.7 | 4.4 |
| 0 2 −7 | 2.6022 | 34.44 | 2 | 91.3 | 1.4 | 57.4 | 6.8 |
| 1 4 1 | 2.5423 | 35.27 | 2 | 129.8 | 2.7 | 71.9 | 10.2 |
| −1 4 1 | 2.5396 | 35.31 | 2 | 128.9 | 2.6 | 71.9 | 10.2 |
| 1 0 6 | 2.5121 | 35.71 | 2 | 213.6 | 7.1 | 56.3 | 6.1 |
| 1 0 −6 | 2.5077 | 35.78 | 2 | 209.7 | 6.8 | 55.5 | 5.9 |
| 0 5 6 | 2.4489 | 36.67 | 2 | 107.5 | 1.7 | 45.4 | 3.8 |
| 1 0 7 | 2.3091 | 38.97 | 2 | 201.9 | 5.2 | 53.1 | 4.6 |
| 1 0 −7 | 2.3051 | 39.04 | 2 | 204.3 | 5.3 | 53.6 | 4.7 |
| 1 2 7 | 2.2974 | 39.18 | 2 | 196.2 | 4.9 | 39.8 | 2.6 |
| −1 2 7 | 2.2928 | 39.26 | 2 | 195.4 | 4.8 | 39.7 | 2.6 |
| 1 5 4 | 2.1694 | 41.60 | 2 | 315.1 | 11.0 | 58.8 | 5.1 |
| −1 5 4 | 2.1660 | 41.66 | 2 | 315.8 | 11.0 | 59.0 | 5.1 |
| 1 1 8 | 2.1526 | 41.94 | 2 | 343.7 | 12.8 | 74.7 | 8.1 |
| −1 1 8 | 2.1486 | 42.02 | 2 | 341.3 | 12.6 | 74.2 | 7.9 |
| 1 5 5 | 2.1026 | 42.98 | 2 | 209.8 | 4.5 | 43.9 | 2.7 |
| −1 5 5 | 2.0991 | 43.06 | 2 | 212.7 | 4.6 | 44.3 | 2.7 |
| 0 7 3 | 2.0527 | 44.08 | 2 | 219.5 | 4.7 | 27.6 | 1.0 |
| 1 −5 4 | 1.9460 | 46.64 | 2 | 220.7 | 4.2 | 59.4 | 4.2 |
| 1 5 −4 | 1.9457 | 46.64 | 2 | 225.1 | 4.3 | 61.0 | 4.5 |
| 1 6 5 | 1.9085 | 47.61 | 2 | 310.9 | 7.9 | 95.9 | 10.7 |
| −1 6 5 | 1.9056 | 47.68 | 2 | 312.0 | 7.9 | 96.0 | 10.7 |
| 1 −5 5 | 1.8550 | 49.07 | 2 | 260.1 | 5.2 | 58.2 | 3.7 |
| 1 5 −5 | 1.8545 | 49.08 | 2 | 264.2 | 5.3 | 59.0 | 3.8 |
| 1 1 10 | 1.8448 | 49.36 | 2 | 223.0 | 3.7 | 79.0 | 6.8 |
| −1 1 10 | 1.8418 | 49.45 | 2 | 224.4 | 3.8 | 79.4 | 6.9 |
| 1 0 −10 | 1.8178 | 50.14 | 2 | 165.8 | 2.0 | 60.4 | 3.9 |
| 1 3 10 | 1.8020 | 50.62 | 2 | 104.2 | 0.8 | 63.3 | 4.2 |
| 0 8 3 | 1.8013 | 50.64 | 2 | 96.0 | 0.7 | 64.3 | 4.3 |
| −1 3 10 | 1.7987 | 50.71 | 2 | 108.6 | 0.8 | 65.1 | 4.4 |
| 0 1 12 | 1.7895 | 50.99 | 2 | 550.0 | 21.1 | 149.4 | 23.1 |
| 2 0 0 | 1.7895 | 50.99 | 2 | 764.6 | 40.8 | 231.5 | 55.5 |
| 0 7 8 | 1.7798 | 51.29 | 2 | 193.7 | 2.6 | 64.1 | 4.2 |
| 0 7 −4 | 1.7794 | 51.30 | 2 | 196.0 | 2.6 | 75.0 | 5.8 |
| 1 −1 10 | 1.7691 | 51.62 | 2 | 181.7 | 2.2 | 66.9 | 4.5 |
| 1 1 −10 | 1.7667 | 51.70 | 2 | 180.5 | 2.2 | 66.4 | 4.5 |
| 1 −5 6 | 1.7633 | 51.81 | 2 | 308.0 | 6.4 | 87.2 | 7.7 |
| 1 5 −6 | 1.7626 | 51.83 | 2 | 302.1 | 6.1 | 85.5 | 7.4 |
| 0 8 6 | 1.7202 | 53.20 | 2 | 341.4 | 7.4 | 146.2 | 20.6 |
| 1 6 8 | 1.7182 | 53.27 | 2 | 246.1 | 3.8 | 60.4 | 3.5 |
| 1 −4 8 | 1.7100 | 53.55 | 2 | 318.4 | 6.3 | 80.9 | 6.3 |
| 1 4 −8 | 1.7088 | 53.59 | 2 | 317.9 | 6.3 | 80.8 | 6.2 |
| 0 7 −5 | 1.7025 | 53.80 | 2 | 169.4 | 1.8 | 66.0 | 4.1 |
| 1 −2 10 | 1.6968 | 54.00 | 2 | 131.8 | 1.1 | 71.0 | 4.7 |
| 1 2 −10 | 1.6949 | 54.06 | 2 | 136.8 | 1.1 | 72.8 | 5.0 |
| 1 7 −2 | 1.6928 | 54.13 | 2 | 173.2 | 1.8 | 88.0 | 7.3 |
| 1 −7 2 | 1.6923 | 54.15 | 2 | 174.0 | 1.8 | 88.4 | 7.3 |
| 1 3 11 | 1.6876 | 54.32 | 2 | 182.1 | 2.0 | 84.9 | 6.7 |
| 1 −6 5 | 1.6859 | 54.38 | 2 | 303.1 | 5.5 | 76.3 | 5.4 |
| 1 6 −5 | 1.6856 | 54.38 | 2 | 304.9 | 5.6 | 76.7 | 5.5 |
| −1 3 11 | 1.6847 | 54.42 | 2 | 179.2 | 1.9 | 83.9 | 6.5 |
| 1 −1 11 | 1.6489 | 55.70 | 2 | 168.0 | 1.6 | 82.4 | 6.1 |
| 1 7 7 | 1.6471 | 55.77 | 2 | 296.1 | 5.0 | 78.9 | 5.6 |
| 1 1 −11 | 1.6467 | 55.78 | 2 | 166.5 | 1.6 | 81.3 | 5.9 |
| −1 7 7 | 1.6447 | 55.85 | 2 | 291.7 | 4.8 | 77.3 | 5.3 |
| 0 8 −3 | 1.6445 | 55.86 | 2 | 168.0 | 1.6 | 68.6 | 4.2 |
| 1 4 11 | 1.6398 | 56.03 | 2 | 218.4 | 2.7 | 102.5 | 9.3 |
| −1 4 11 | 1.6371 | 56.14 | 2 | 218.4 | 2.7 | 102.7 | 9.3 |
| 0 7 −6 | 1.6252 | 56.59 | 2 | 311.9 | 5.4 | 131.8 | 15.2 |
| 1 8 1 | 1.6042 | 57.39 | 2 | 184.2 | 1.8 | 82.8 | 5.9 |
| −1 8 1 | 1.6030 | 57.44 | 2 | 180.1 | 1.7 | 80.7 | 5.6 |
| 0 8 −4 | 1.5897 | 57.97 | 2 | 192.1 | 1.9 | 83.4 | 5.9 |
| 1 8 0 | 1.5878 | 58.04 | 2 | 193.5 | 1.9 | 75.5 | 4.8 |
| 1 −2 11 | 1.5873 | 58.06 | 2 | 214.5 | 2.4 | 89.0 | 6.7 |
| 1 −8 0 | 1.5869 | 58.08 | 2 | 197.8 | 2.0 | 77.4 | 5.0 |
| 1 2 −11 | 1.5855 | 58.13 | 2 | 212.9 | 2.3 | 89.4 | 6.7 |
| 0 6 12 | 1.5623 | 59.08 | 2 | 467.5 | 10.9 | 129.9 | 13.8 |
| 0 5 −10 | 1.5566 | 59.32 | 2 | 234.6 | 2.7 | 70.7 | 4.1 |
| 2 3 6 | 1.5542 | 59.42 | 2 | 382.3 | 7.2 | 170.6 | 23.6 |
| 0 9 6 | 1.5524 | 59.50 | 2 | 102.4 | 0.5 | 77.4 | 4.8 |
| −2 3 6 | 1.5515 | 59.54 | 2 | 385.7 | 7.3 | 172.2 | 24.0 |
| 2 −2 6 | 1.5289 | 60.51 | 2 | 392.0 | 7.3 | 173.0 | 23.6 |
| 2 2 −6 | 1.5273 | 60.58 | 2 | 389.0 | 7.2 | 171.2 | 23.1 |
| 2 5 0 | 1.5136 | 61.19 | 2 | 517.0 | 12.4 | 153.3 | 18.2 |
| 2 −5 0 | 1.5125 | 61.23 | 2 | 519.6 | 12.5 | 154.6 | 18.5 |
| 1 −2 12 | 1.4891 | 62.30 | 2 | 195.6 | 1.7 | 87.0 | 5.7 |
| 1 2 −12 | 1.4875 | 62.38 | 2 | 192.4 | 1.6 | 85.3 | 5.5 |
| 0 4 −12 | 1.4682 | 63.29 | 2 | 315.6 | 4.3 | 92.9 | 6.4 |
| 1 9 1 | 1.4556 | 63.90 | 2 | 212.8 | 1.9 | 105.4 | 8.1 |
| −1 9 1 | 1.4547 | 63.95 | 2 | 210.8 | 1.9 | 104.9 | 8.0 |

### Limits

Texture, absorption, anomalous scattering and diffuse scattering are left out. No separate long-range electric term is added to the phonons, so the splitting of longitudinal from transverse optical modes is missing at Γ and rough near it.

## Local structure and the atoms' vibrations of polymorph S2

The phonons here are calculated in the learned interatomic potential that was used for the structure search.

Total scattering and X-ray absorption fine structure see distances between atoms, blurred by vibration. Neighbours tend to move together, so the blur is less than their separate motions would give. For two atoms joined by the unit vector d, the mean square relative displacement is σ² = d·U₁·d + d·U₂·d − 2⟨(d·u₁)(d·u₂)⟩, where U is an atom's own mean square displacement and the last term is summed over all the phonons with their phases.

### Polymorph S2

The phonons are the learned potential's, from a supercell of 1935 atoms and a mesh of 20×6×4 wave vectors. Distances are those of its static structure, with no thermal expansion.

#### Near contacts

Each row is a set of contacts that symmetry makes equal, in the first shell of its two elements. Two elements are listed if their shortest distance is within 1.25 times the larger of their nearest-neighbour distances. A shell ends at the widest gap in their distances that begins within 1.35 times the shortest. σ² is in Å². The last column is the share of the two atoms' separate motion at 300 K that their moving together removes.

| Pair | Length (Å) | In the primitive cell | σ² at 20 K | σ² at 100 K | σ² at 200 K | σ² at 300 K | σ² at 450 K | σ² at 600 K | Correlation |
| --- | --- | --- | --- | --- | --- | --- | --- | --- | --- |
| Si–O | 1.608 | 1 | 0.0017 | 0.0017 | 0.0018 | 0.0018 | 0.0020 | 0.0023 | 91% |
| Si–O | 1.615 | 1 | 0.0018 | 0.0018 | 0.0018 | 0.0019 | 0.0020 | 0.0023 | 94% |
| Si–O | 1.619 | 1 | 0.0018 | 0.0018 | 0.0018 | 0.0019 | 0.0021 | 0.0023 | 91% |
| Si–O | 1.632 | 1 | 0.0018 | 0.0018 | 0.0019 | 0.0020 | 0.0022 | 0.0025 | 89% |
| Si–O | 1.644 | 1 | 0.0019 | 0.0019 | 0.0019 | 0.0020 | 0.0023 | 0.0026 | 92% |
| Si–O | 1.661 | 1 | 0.0020 | 0.0020 | 0.0021 | 0.0022 | 0.0025 | 0.0029 | 88% |
| Si–Se | 2.227 | 1 | 0.0019 | 0.0020 | 0.0022 | 0.0027 | 0.0035 | 0.0045 | 91% |
| Si–Se | 2.232 | 1 | 0.0019 | 0.0019 | 0.0022 | 0.0026 | 0.0034 | 0.0043 | 89% |
| Si–Se | 2.238 | 1 | 0.0019 | 0.0019 | 0.0022 | 0.0026 | 0.0034 | 0.0043 | 87% |
| Si–Se | 2.238 | 1 | 0.0019 | 0.0020 | 0.0022 | 0.0027 | 0.0035 | 0.0044 | 89% |
| Si–Se | 2.240 | 1 | 0.0019 | 0.0019 | 0.0022 | 0.0026 | 0.0034 | 0.0044 | 91% |
| Si–Se | 2.243 | 1 | 0.0020 | 0.0020 | 0.0023 | 0.0028 | 0.0037 | 0.0047 | 87% |
| Si–Se | 2.246 | 1 | 0.0020 | 0.0021 | 0.0024 | 0.0029 | 0.0038 | 0.0049 | 90% |
| Si–Se | 2.248 | 1 | 0.0020 | 0.0020 | 0.0022 | 0.0027 | 0.0035 | 0.0045 | 88% |
| Si–Se | 2.249 | 1 | 0.0019 | 0.0020 | 0.0023 | 0.0027 | 0.0036 | 0.0046 | 88% |
| Si–Se | 2.270 | 2 | 0.0019 | 0.0020 | 0.0023 | 0.0028 | 0.0037 | 0.0046 | 87% |
| Si–Se | 2.279 | 1 | 0.0020 | 0.0021 | 0.0024 | 0.0029 | 0.0039 | 0.0050 | 89% |
| Si–Se | 2.282 | 2 | 0.0020 | 0.0021 | 0.0024 | 0.0029 | 0.0039 | 0.0049 | 87% |
| Si–Se | 2.288 | 2 | 0.0021 | 0.0021 | 0.0025 | 0.0030 | 0.0040 | 0.0051 | 85% |
| Si–Se | 2.289 | 2 | 0.0021 | 0.0021 | 0.0025 | 0.0030 | 0.0040 | 0.0051 | 84% |
| Si–Se | 2.292 | 2 | 0.0021 | 0.0021 | 0.0025 | 0.0031 | 0.0041 | 0.0052 | 86% |
| Si–Se | 2.294 | 1 | 0.0021 | 0.0022 | 0.0025 | 0.0031 | 0.0042 | 0.0053 | 86% |
| Si–Se | 2.297 | 2 | 0.0021 | 0.0022 | 0.0026 | 0.0032 | 0.0042 | 0.0054 | 87% |
| Si–Se | 2.298 | 1 | 0.0021 | 0.0022 | 0.0025 | 0.0031 | 0.0042 | 0.0053 | 86% |
| Si–Se | 2.303 | 2 | 0.0021 | 0.0021 | 0.0025 | 0.0031 | 0.0041 | 0.0053 | 86% |
| Si–Se | 2.318 | 2 | 0.0022 | 0.0022 | 0.0026 | 0.0033 | 0.0044 | 0.0056 | 85% |
| Si–Se | 2.320 | 2 | 0.0022 | 0.0023 | 0.0027 | 0.0033 | 0.0044 | 0.0057 | 87% |
| Ti–Se | 2.351 | 1 | 0.0018 | 0.0018 | 0.0023 | 0.0029 | 0.0040 | 0.0052 | 86% |
| Ti–Se | 2.368 | 1 | 0.0019 | 0.0019 | 0.0024 | 0.0032 | 0.0044 | 0.0057 | 86% |
| Ti–Se | 2.401 | 1 | 0.0020 | 0.0022 | 0.0028 | 0.0037 | 0.0052 | 0.0068 | 83% |
| Ti–Se | 2.421 | 2 | 0.0022 | 0.0024 | 0.0032 | 0.0043 | 0.0061 | 0.0079 | 82% |
| Ti–Se | 2.426 | 2 | 0.0022 | 0.0024 | 0.0033 | 0.0044 | 0.0063 | 0.0082 | 81% |
| Ti–Se | 2.428 | 2 | 0.0023 | 0.0025 | 0.0034 | 0.0045 | 0.0064 | 0.0084 | 81% |
| Ti–Se | 2.466 | 1 | 0.0022 | 0.0023 | 0.0030 | 0.0040 | 0.0057 | 0.0074 | 81% |
| Ti–Se | 2.466 | 2 | 0.0022 | 0.0024 | 0.0033 | 0.0044 | 0.0062 | 0.0081 | 80% |
| Ti–Se | 2.473 | 2 | 0.0022 | 0.0024 | 0.0033 | 0.0044 | 0.0062 | 0.0081 | 81% |
| Ti–Se | 2.481 | 2 | 0.0023 | 0.0025 | 0.0035 | 0.0047 | 0.0066 | 0.0087 | 80% |
| Ti–Se | 2.512 | 1 | 0.0023 | 0.0025 | 0.0034 | 0.0047 | 0.0066 | 0.0086 | 83% |
| Ti–Se | 2.519 | 1 | 0.0024 | 0.0026 | 0.0037 | 0.0050 | 0.0071 | 0.0093 | 76% |
| Ti–Se | 2.640 | 2 | 0.0028 | 0.0034 | 0.0051 | 0.0072 | 0.0104 | 0.0137 | 69% |
| Ti–Se | 2.646 | 2 | 0.0027 | 0.0032 | 0.0047 | 0.0066 | 0.0095 | 0.0124 | 70% |
| Ti–Se | 2.650 | 1 | 0.0028 | 0.0033 | 0.0049 | 0.0069 | 0.0099 | 0.0131 | 66% |
| Ti–Se | 2.662 | 2 | 0.0031 | 0.0038 | 0.0059 | 0.0083 | 0.0122 | 0.0160 | 66% |
| Ti–Se | 2.663 | 2 | 0.0027 | 0.0032 | 0.0048 | 0.0066 | 0.0096 | 0.0126 | 70% |
| Ti–Se | 2.663 | 1 | 0.0029 | 0.0035 | 0.0053 | 0.0074 | 0.0107 | 0.0140 | 70% |
| Ti–Se | 2.706 | 2 | 0.0029 | 0.0036 | 0.0055 | 0.0077 | 0.0111 | 0.0147 | 69% |
| Ti–Se | 2.711 | 2 | 0.0032 | 0.0041 | 0.0065 | 0.0092 | 0.0135 | 0.0178 | 62% |
| Ti–Se | 2.763 | 1 | 0.0034 | 0.0047 | 0.0076 | 0.0109 | 0.0160 | 0.0212 | 53% |
| Ti–Se | 2.789 | 1 | 0.0031 | 0.0039 | 0.0062 | 0.0087 | 0.0127 | 0.0167 | 60% |
| Ti–Se | 2.913 | 1 | 0.0035 | 0.0051 | 0.0085 | 0.0122 | 0.0179 | 0.0237 | 48% |
| Ti–Se | 2.948 | 1 | 0.0039 | 0.0059 | 0.0102 | 0.0147 | 0.0217 | 0.0287 | 39% |

Where a shell is narrow, a measurement sees its thermal σ² and the static variance of its lengths added together. By kind, and split at any gap of over 0.2 Å, these are:

| Pair | Contacts in the primitive cell | Mean length (Å) | Static variance (Å²) | Thermal σ² at 20 K (Å²) | At 300 K | Range of lengths (Å) | Range of σ² at 300 K |
| --- | --- | --- | --- | --- | --- | --- | --- |
| Si–O | 6 | 1.630 | 0.0003 | 0.0018 | 0.0020 | 1.608 to 1.661 | 0.0018 to 0.0022 |
| Si–Se | 30 | 2.278 | 0.0008 | 0.0020 | 0.0030 | 2.227 to 2.320 | 0.0026 to 0.0033 |
| Ti–Se | 36 | 2.577 | 0.0224 | 0.0026 | 0.0063 | 2.351 to 2.948 | 0.0029 to 0.0147 |

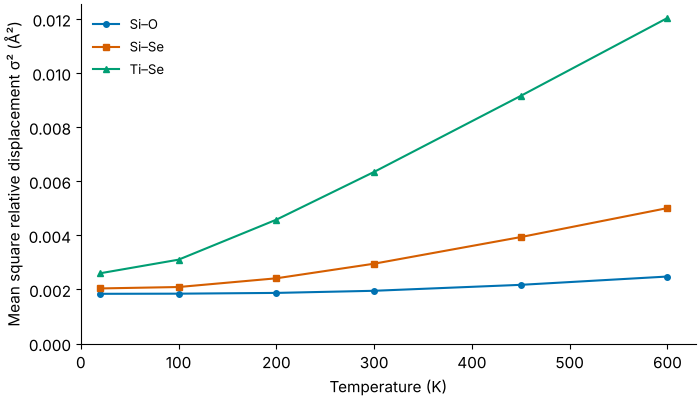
The mean σ² of each kind of near contact in S2. A stiff bond has a small value that rises slowly.

#### Pair distribution

Every pair within 13.5 Å adds a Gaussian of variance σ² at its distance. With ρᵢⱼ(r) the pairs of two elements per Å and per atom, each counted from both of its atoms, ρ the atoms per Å³ and w an element's weight, G(r) = Σ wᵢ·wⱼ·ρᵢⱼ(r)/(⟨w⟩²·r) − 4πr·ρ. Here ρ = 1/23.372. For X-rays w is taken as the atomic number, and for neutrons it is the natural element's scattering length in pymatgen's table. That length is negative for Ti, whose pairs with the other elements give negative peaks. At 300 K, in 1/Å²:

| r (Å) | X-rays | neutrons |
| --- | --- | --- |
| 1.20 | −0.65 | −0.65 |
| 1.30 | −0.70 | −0.70 |
| 1.40 | −0.75 | −0.75 |
| 1.50 | −0.80 | −0.78 |
| 1.60 | −0.68 | 0.06 |
| 1.70 | −0.84 | −0.57 |
| 1.80 | −0.97 | −0.97 |
| 1.90 | −1.02 | −1.02 |
| 2.00 | −1.08 | −1.08 |
| 2.10 | −1.10 | −1.08 |
| 2.20 | 0.02 | 0.74 |
| 2.30 | 1.46 | 2.23 |
| 2.40 | 0.57 | −2.02 |
| 2.50 | 0.19 | −2.60 |
| 2.60 | −0.27 | −2.25 |
| 2.70 | −0.32 | −2.36 |
| 2.80 | −0.96 | −1.96 |
| 2.90 | −1.34 | −1.70 |
| 3.00 | −1.42 | −1.40 |
| 3.10 | −1.37 | −0.85 |
| 3.20 | −1.23 | −0.30 |
| 3.30 | −0.63 | 0.19 |
| 3.40 | 1.24 | 1.88 |
| 3.50 | 3.64 | 4.88 |
| 3.60 | 4.30 | 6.03 |
| 3.70 | 3.41 | 5.06 |
| 3.80 | 1.97 | 3.30 |
| 3.90 | 0.79 | 1.80 |
| 4.00 | −0.09 | 0.55 |
| 4.10 | −0.33 | −0.05 |
| 4.20 | −0.33 | −0.43 |
| 4.30 | −0.66 | −1.20 |
| 4.40 | −1.07 | −1.93 |
| 4.50 | −1.24 | −2.10 |
| 4.60 | −1.29 | −1.78 |
| 4.70 | −1.39 | −1.55 |
| 4.80 | −1.30 | −1.38 |
| 4.90 | −0.80 | −0.80 |
| 5.00 | −0.04 | 0.09 |
| 5.10 | 0.45 | 0.65 |
| 5.20 | 0.09 | 0.06 |
| 5.30 | −0.41 | −0.75 |
| 5.40 | −0.57 | −1.11 |
| 5.50 | −0.49 | −1.34 |
| 5.60 | −0.55 | −1.73 |
| 5.70 | −0.72 | −1.73 |
| 5.80 | −0.77 | −1.31 |
| 5.90 | −0.53 | −0.73 |
| 6.00 | 0.24 | 0.28 |
| 6.10 | 1.37 | 1.75 |
| 6.20 | 2.07 | 2.82 |
| 6.30 | 1.77 | 2.57 |
| 6.40 | 0.81 | 1.50 |
| 6.50 | −0.04 | 0.60 |
| 6.60 | −0.50 | 0.10 |
| 6.70 | −0.52 | −0.09 |
| 6.80 | −0.09 | 0.05 |
| 6.90 | 0.65 | 0.65 |
| 7.00 | 1.34 | 1.48 |
| 7.10 | 1.32 | 1.63 |
| 7.20 | 0.72 | 1.02 |
| 7.30 | 0.20 | 0.33 |
| 7.40 | −0.20 | −0.42 |
| 7.50 | −0.65 | −1.17 |
| 7.60 | −1.00 | −1.50 |
| 7.70 | −1.01 | −1.23 |
| 7.80 | −0.56 | −0.52 |
| 7.90 | −0.01 | 0.17 |
| 8.00 | −0.02 | 0.16 |

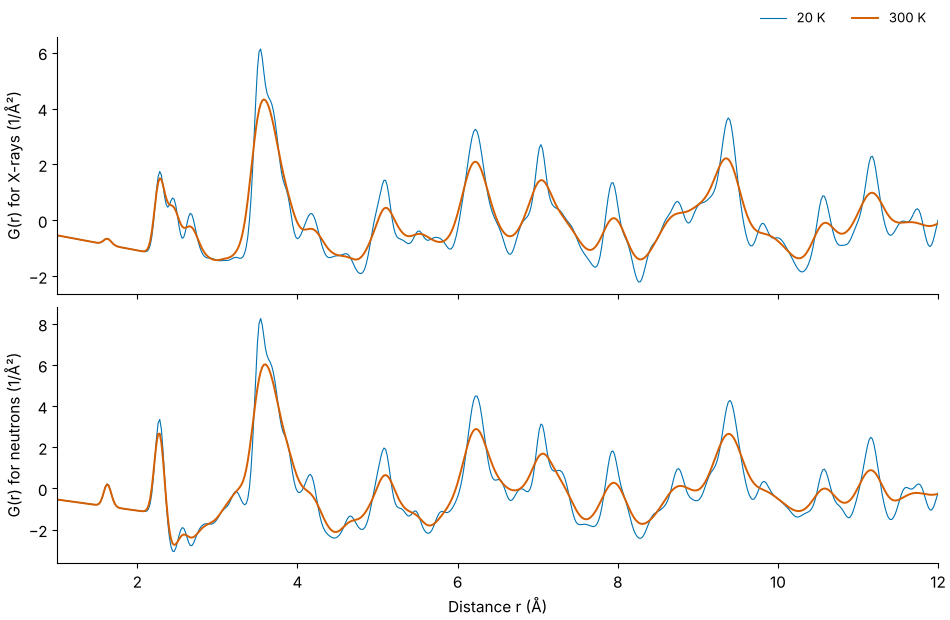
The reduced pair distribution function of S2 at 20 and 300 K, weighted for X-rays and for neutrons. The peaks' widths come from harmonic vibration alone, with no instrument's blur.

#### Kinetic energies and isotopes

An atom's kinetic energy K is half of its share of every mode's energy, and its mean force constant is its mass times its mean square angular frequency. K exceeds the classical 3kT/2 by an amount that, when hot, goes as the force constant over the mass, so among one element's sites the stiffest draws the heavy isotopes most. Modes too soft to count elsewhere are given their classical energy here. For a nominal isotope one unit heavier than the element's mean mass m, whether or not it has one, ln β = (K/kT − 3/2)/(m + 1), to first order in the mass. For the first site below at 300 K that is (59.148/25.852 − 1.5)/(16.00 + 1) = 46.35×10⁻³. Between two phases at equilibrium the difference of their 1000 ln β is the vibrational part of the fractionation, per thousand. In the heaviest elements the nucleus's size matters more.

| Element | Atoms | Nearest neighbour (Å) | K at 20 K (meV) | K at 300 K | K at 600 K | Force constant (N/m) | 1000 ln β at 300 K | At 600 K |
| --- | --- | --- | --- | --- | --- | --- | --- | --- |
| O | 1 | 1.608 | 44.742 | 59.148 | 89.582 | 329 | 46.35 | 13.68 |
| O | 1 | 1.615 | 45.241 | 59.790 | 90.084 | 344 | 47.81 | 14.25 |
| O | 1 | 1.619 | 46.211 | 60.254 | 90.327 | 351 | 48.87 | 14.53 |
| Si | 1 | 2.240 | 34.812 | 49.703 | 83.306 | 261 | 14.53 | 3.82 |
| Si | 1 | 2.246 | 33.802 | 49.091 | 82.966 | 245 | 13.72 | 3.60 |
| Si | 1 | 2.232 | 34.640 | 49.633 | 83.269 | 259 | 14.44 | 3.80 |
| Si | 1 | 1.661 | 38.409 | 52.404 | 84.930 | 339 | 18.12 | 4.90 |
| Si | 1 | 1.608 | 39.739 | 53.681 | 85.803 | 383 | 19.82 | 5.48 |
| Si | 1 | 1.615 | 44.937 | 57.415 | 88.034 | 490 | 24.79 | 6.97 |
| Si | 1 | 1.644 | 38.712 | 52.642 | 85.097 | 347 | 18.44 | 5.01 |
| Si | 1 | 2.238 | 34.606 | 49.609 | 83.256 | 258 | 14.41 | 3.79 |
| Si | 1 | 1.619 | 40.006 | 53.668 | 85.750 | 380 | 19.80 | 5.45 |
| Ti | 1 | 2.421 | 21.670 | 43.281 | 79.863 | 177 | 3.56 | 0.91 |
| Ti | 1 | 2.368 | 22.071 | 43.498 | 79.977 | 185 | 3.74 | 0.96 |
| Ti | 1 | 2.428 | 20.598 | 42.857 | 79.640 | 159 | 3.23 | 0.82 |
| Ti | 1 | 2.401 | 21.246 | 43.121 | 79.778 | 170 | 3.44 | 0.88 |
| Ti | 1 | 2.351 | 22.559 | 43.689 | 80.078 | 193 | 3.89 | 1.00 |
| Ti | 1 | 2.426 | 20.794 | 42.932 | 79.680 | 162 | 3.29 | 0.84 |
| Se | 1 | 2.246 | 13.193 | 40.794 | 78.587 | 130 | 0.98 | 0.25 |
| Se | 1 | 2.368 | 14.401 | 40.895 | 78.632 | 135 | 1.02 | 0.26 |
| Se | 1 | 2.248 | 14.789 | 41.131 | 78.760 | 152 | 1.14 | 0.29 |
| Se | 1 | 2.289 | 13.975 | 41.096 | 78.747 | 151 | 1.12 | 0.29 |
| Se | 1 | 2.297 | 13.788 | 41.011 | 78.702 | 145 | 1.08 | 0.28 |
| Se | 1 | 2.421 | 12.688 | 40.563 | 78.463 | 114 | 0.86 | 0.22 |
| Se | 1 | 2.320 | 14.788 | 41.184 | 78.788 | 156 | 1.16 | 0.30 |
| Se | 1 | 2.318 | 14.047 | 41.031 | 78.711 | 146 | 1.09 | 0.28 |
| Se | 1 | 2.240 | 14.461 | 41.282 | 78.846 | 163 | 1.21 | 0.31 |
| Se | 1 | 2.232 | 14.406 | 41.257 | 78.833 | 162 | 1.20 | 0.31 |
| Se | 1 | 2.401 | 13.671 | 40.660 | 78.510 | 120 | 0.91 | 0.23 |
| Se | 1 | 2.351 | 13.746 | 40.747 | 78.557 | 126 | 0.95 | 0.24 |
| Se | 1 | 2.238 | 14.939 | 41.165 | 78.779 | 154 | 1.15 | 0.30 |
| Se | 1 | 2.288 | 13.890 | 41.095 | 78.747 | 151 | 1.12 | 0.29 |
| Se | 1 | 2.428 | 12.581 | 40.500 | 78.430 | 110 | 0.83 | 0.21 |
| Se | 1 | 2.481 | 14.416 | 40.818 | 78.589 | 130 | 0.99 | 0.25 |
| Se | 1 | 2.466 | 13.887 | 40.732 | 78.546 | 125 | 0.94 | 0.24 |
| Se | 1 | 2.303 | 14.650 | 41.230 | 78.814 | 159 | 1.19 | 0.30 |
| Se | 1 | 2.227 | 12.763 | 40.764 | 78.575 | 129 | 0.96 | 0.25 |
| Se | 1 | 2.243 | 13.101 | 40.791 | 78.586 | 130 | 0.97 | 0.25 |
| Se | 1 | 2.238 | 14.147 | 40.969 | 78.679 | 142 | 1.06 | 0.27 |
| Se | 1 | 2.249 | 14.664 | 41.287 | 78.849 | 164 | 1.21 | 0.31 |
| Se | 1 | 2.270 | 14.363 | 41.308 | 78.859 | 165 | 1.22 | 0.32 |
| Se | 1 | 2.292 | 13.978 | 41.080 | 78.738 | 149 | 1.11 | 0.29 |
| Se | 1 | 2.426 | 12.116 | 40.433 | 78.397 | 106 | 0.80 | 0.20 |
| Se | 1 | 2.473 | 14.307 | 40.827 | 78.595 | 131 | 0.99 | 0.25 |
| Se | 1 | 2.282 | 14.073 | 41.194 | 78.799 | 157 | 1.17 | 0.30 |

### Limits

The motion is harmonic, so the peaks are symmetric. These values have no error bar of their own. No separate long-range electric term is added to the phonons, so the splitting of longitudinal from transverse optical modes is missing at Γ and rough near it.

## Optical properties of Ti2Si3Se9O in polymorph S2

It is one ordered structure, in space group P1.

#### Set-up

The cell has 45 atoms, and these vectors in Å, which fix the axes x, y and z and all fractional coordinates: a₁ = (3.5691, -0.0004, -0.0010); a₂ = (0.0176, 14.3756, 0.0000); a₃ = (0.0473, 4.0916, 21.0311). The ground state is that of r²SCAN+rVV10 in VASP, at 600 eV on a 7×2×1 mesh, with 288 valence electrons.

```
       N       E                     dE             d eps       ncg     rms          rms(c)
DAV:   1    -0.613900634512E+03   -0.61390E+03   -0.10574E+01  5264   0.232E+01    0.850E+00
DAV:   2    -0.613734229479E+03    0.16641E+00   -0.54827E+00  5288   0.247E+01    0.116E+01
DAV:   3    -0.612370758212E+03    0.13635E+01   -0.91030E+00  4880   0.233E+01    0.427E+00
DAV:   4    -0.612295085529E+03    0.75673E-01   -0.68943E-01  5648   0.603E+00    0.297E+00
DAV:   5    -0.612194228575E+03    0.10086E+00   -0.21224E-01  5560   0.403E+00    0.842E-01
DAV:   6    -0.612200674832E+03   -0.64463E-02   -0.14635E-01  5248   0.221E+00    0.621E-01
DAV:   7    -0.612196228118E+03    0.44467E-02   -0.39575E-02  5496   0.133E+00    0.310E-01
DAV:   8    -0.612194608670E+03    0.16194E-02   -0.83120E-03  5624   0.562E-01    0.152E-01
DAV:   9    -0.612194522020E+03    0.86651E-04   -0.43839E-03  5792   0.438E-01    0.964E-02
DAV:  10    -0.612194488927E+03    0.33093E-04   -0.96889E-04  5672   0.225E-01    0.560E-02
DAV:  11    -0.612194451398E+03    0.37529E-04   -0.11933E-04  4400   0.886E-02    0.251E-02
DAV:  12    -0.612194461151E+03   -0.97533E-05   -0.11925E-04  3864   0.693E-02
   1 F= -.61219446E+03 E0= -.61219446E+03  d E =-.505927E-08
```

Its density was then held while many empty bands were found on other meshes. ε₂ is the sum of the squared dipoles of all the vertical transitions at each energy, broadened by Gaussians of 0.1 eV, since tetrahedra need too much memory in so large a cell. This treats electrons and holes as independent, so it has no excitons, no local fields and no transitions that need a phonon. These are the optical run's main settings.

```
ENCUT = 600
NBANDS = 445
ISMEAR = 0
SIGMA = 0.1
METAGGA = R2SCAN
LUSE_VDW = True
BPARAM = 11.95
CPARAM = 0.0093
ICHARG = 11
LOPTICS = True
OMEGAMAX = 120
NEDOS = 12001
CSHIFT = 1e-06
```

#### Convergence

Both meshes are moved off Γ by half a step, along each axis that has more than one point. A point that lies right on a light band's edge gives that edge too much weight, and here the edge is at Γ.

On the 7×1×1 mesh VASP's real part begins with the static tensor:

```
  frequency dependent      REAL DIELECTRIC FUNCTION (independent particle, no local field effects) density-density
     E(ev)        X           Y           Z
    0.000000   10.898874    8.660104    8.303523
```

On the 9×2×2 mesh VASP's real part begins with the static tensor:

```
  frequency dependent      REAL DIELECTRIC FUNCTION (independent particle, no local field effects) density-density
     E(ev)        X           Y           Z
    0.000000   11.366515    8.663233    8.244474
```

| Mesh | Distinct points | Bands | Complete to (eV) | Least direct gap (eV) | ε₁(0) along x | Along y | Along z | Mean |
| --- | --- | --- | --- | --- | --- | --- | --- | --- |
| 7×1×1 | 4 | 448 | 21.21 | 0.485 | 10.879 | 8.652 | 8.294 | 9.275 |
| 9×2×2 | 18 | 448 | 21.05 | 0.394 | 11.323 | 8.650 | 8.231 | 9.401 |

A run is complete up to its top band's lowest level, measured from the valence top. VASP rounds the number of bands up to suit its processors, so two meshes can have unlike numbers. The finer mesh is the one used from here on. As a check, the static limit was also summed directly from the dipoles at the mesh's points, as ε = 1 + (8π e²/V) Σ w r²/ΔE, where r² is the squared dipole as a mean over x, y and z, with e² = 14.400 eV Å, V = 1079.07 Å³ and w each point's weight with its spins. That gives 9.402, against 9.425 from VASP. Up to 19 eV, where both runs are complete, this sum is 9.219 on the coarser mesh and 9.345 on the finer. The table shows how this sum and the oscillator strengths build up with the transitions' energy.

| Up to (eV) | ε₁(0) so far | Electrons' worth of strength |
| --- | --- | --- |
| 1 | 1.239 | 0.13 |
| 2 | 3.220 | 4.06 |
| 3 | 4.413 | 9.76 |
| 4 | 5.290 | 18.26 |
| 5 | 6.196 | 32.68 |
| 6 | 7.082 | 53.59 |
| 7 | 7.627 | 71.46 |
| 8 | 8.069 | 90.89 |
| 10 | 8.708 | 130.75 |
| 12 | 9.052 | 162.74 |
| 14 | 9.213 | 183.56 |
| 16 | 9.291 | 197.19 |
| 18 | 9.332 | 206.29 |
| 20 | 9.356 | 213.03 |
| 22 | 9.370 | 217.98 |
| 24 | 9.378 | 221.19 |
| 26 | 9.382 | 222.80 |
| 28 | 9.383 | 223.42 |
| 30 | 9.383 | 223.71 |
| all | 9.402 | 245.40 |

A complete set of bands would give about the cell's 288 electrons, so 43 are missing, all in transitions above 21.05 eV. One electron's strength at the energy ΔE adds (4π e² ħ²/mV)/ΔE² = 1.28 eV²/ΔE² to the static permittivity. So the permittivity here is too low, by at most 43 × 1.28/21.05² = 0.12, and by less as far as those transitions lie higher.

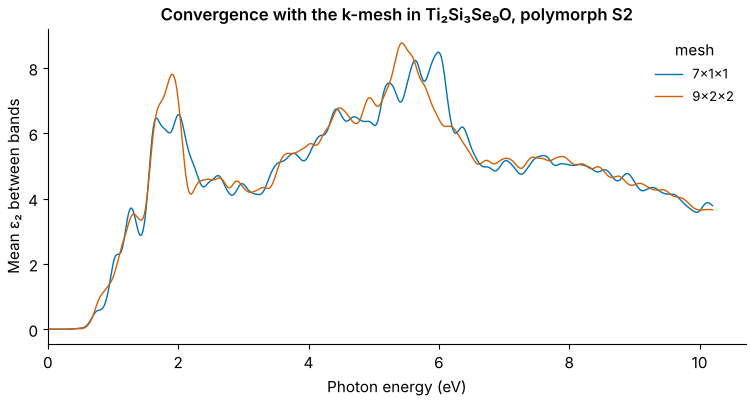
The mean ε₂ of transitions between bands on each k-mesh, as calculated, with no shift and no further smoothing.

#### The gap

The band edges were sought on the finer mesh and in a further run at the held density, at Γ and at the band edges' own points. These are VASP's levels in eV round the gap, where the edges and the least direct gap lie.

```
 k-point     2 :       0.0000    0.0000    0.0000
  band No.  band energies     occupation
    143       3.2439      2.00000
    144       3.3082      2.00000
    145       3.5275      0.00000
    146       3.8251      0.00000
```

So r²SCAN+rVV10 has the valence top at Γ and the conduction bottom at Γ, and its gap is 3.5275 − 3.3082 = 0.219 eV. The least direct gap is 0.219 eV, at Γ.

A semilocal functional tends to make gaps too narrow, so the levels were calculated again in the hybrid HSE06. A gap needs fewer k-points than a spectrum does. It was run at 500 eV on a 5×2×1 mesh, with the band edges' own points added at no weight where the mesh lacks them. r²SCAN was run first with the same settings and no rVV10, to give the starting orbitals and a gap to compare with.

```
 k-point     1 :       0.0000    0.0000    0.0000
  band No.  band energies     occupation
    143       3.2579      2.00000
    144       3.3205      2.00000
    145       3.5371      0.00000
    146       3.8391      0.00000
```

Its gap is 3.5371 − 3.3205 = 0.217 eV, and its least direct gap among these few points 0.217 eV. The hybrid then took these settings and cycles.

```
ENCUT = 500
NBANDS = 184
GGA = PE
LHFCALC = True
HFSCREEN = 0.20787
PRECFOCK = Fast
```

```
       N       E                     dE             d eps       ncg     rms          rms(c)
DAV:   1    -0.310800871355E+03   -0.31080E+03   -0.70365E+00  3296   0.177E+01    0.354E+00
DAV:   2    -0.310614838929E+03    0.18603E+00   -0.93988E-01  3984   0.642E+00    0.229E+00
DAV:   3    -0.310652447620E+03   -0.37609E-01   -0.26640E-01  4064   0.293E+00    0.194E+00
DAV:   4    -0.310625928330E+03    0.26519E-01   -0.48696E-02  3856   0.155E+00    0.141E+00
DAV:   5    -0.310618574440E+03    0.73539E-02   -0.35496E-02  3760   0.878E-01    0.104E+00
DAV:   6    -0.310618601036E+03   -0.26596E-04   -0.11783E-02  3608   0.515E-01    0.792E-01
DAV:   7    -0.310616588291E+03    0.20127E-02   -0.16999E-03  2080   0.497E-01    0.589E-01
DAV:   8    -0.310616633848E+03   -0.45557E-04   -0.38346E-03  2456   0.231E-01
   1 F= -.31061663E+03 E0= -.31061663E+03  d E =-.156461E-18
```

These are its levels at every point that was run.

```
 k-point     1 :       0.0000    0.0000    0.0000
  band No.  band energies     occupation
    143       3.1038      2.00000
    144       3.1708      2.00000
    145       3.7919      0.00000
    146       4.1357      0.00000
 k-point     2 :       0.2000    0.0000    0.0000
  band No.  band energies     occupation
    143       2.5454      2.00000
    144       2.6694      2.00000
    145       4.0015      0.00000
    146       4.3666      0.00000
 k-point     3 :       0.4000    0.0000    0.0000
  band No.  band energies     occupation
    143       2.2686      2.00000
    144       2.4073      2.00000
    145       3.9949      0.00000
    146       4.2077      0.00000
 k-point     4 :       0.0000    0.5000    0.0000
  band No.  band energies     occupation
    143       3.1086      2.00000
    144       3.1672      2.00000
    145       3.7940      0.00000
    146       4.1352      0.00000
 k-point     5 :       0.2000    0.5000    0.0000
  band No.  band energies     occupation
    143       2.5430      2.00000
    144       2.6976      2.00000
    145       3.9990      0.00000
    146       4.3573      0.00000
 k-point     6 :       0.4000    0.5000    0.0000
  band No.  band energies     occupation
    143       2.2705      2.00000
    144       2.4581      2.00000
    145       4.0045      0.00000
    146       4.2117      0.00000
```

The valence top lies at Γ and the conduction bottom at Γ, so the gap is 3.7919 − 3.1708 = 0.621 eV. Among these points the least direct gap is 0.621 eV, at Γ. At the same settings the hybrid thus changes the gap by +0.404 eV. Those settings, with no rVV10, a lower cutoff and fewer points, take the gap from r²SCAN+rVV10's 0.219 to 0.217 eV, which no error bar here covers. Against the gap of the spectrum's own bands, HSE06's lies 0.6211 − 0.2193 = 0.4018 eV higher. Moving all their empty levels up by that puts their least direct gap at 0.219 + 0.402 = 0.62 eV.

For an error bar both were run again on a 4×1×1 mesh. First r²SCAN, then HSE06:

```
 k-point     1 :       0.0000    0.0000    0.0000
  band No.  band energies     occupation
    143       3.2503      2.00000
    144       3.3177      2.00000
    145       3.5414      0.00000
    146       3.8442      0.00000
```

```
 k-point     1 :       0.0000    0.0000    0.0000
  band No.  band energies     occupation
    143       3.0891      2.00000
    144       3.1621      2.00000
    145       3.8084      0.00000
    146       4.1523      0.00000
```

Here the gaps are 3.5414 − 3.3177 = 0.224 eV and 3.8084 − 3.1621 = 0.646 eV, so the hybrid's change is +0.423 eV. HSE06's gaps on the two meshes differ by |0.6211 − 0.6463| = 0.0252 eV.

Heavy atoms' orbitals make up part of the band edges, so r²SCAN was also run with spinors and spin–orbit coupling, self-consistently on a 3×1×1 mesh with the band edges' own points added. These are the edges without the coupling, and then with it, where each level holds one electron.

```
 k-point     1 :       0.0000    0.0000    0.0000
  band No.  band energies     occupation
    143       3.2225      2.00000
    144       3.3020      2.00000
    145       3.5768      0.00000
    146       3.8583      0.00000
```

```
 k-point     1 :       0.0000    0.0000    0.0000
  band No.  band energies     occupation
    285       3.2280      1.00000
    286       3.2280      1.00000
    287       3.3075      1.00000
    288       3.3076      1.00000
    289       3.5806      0.00000
    290       3.5806      0.00000
    291       3.8604      0.00000
    292       3.8604      0.00000
```

The gap goes from 3.5768 − 3.3020 = 0.275 eV to 3.5806 − 3.3076 = 0.273 eV, a change of -0.002 eV. Added to HSE06's gap, that gives 0.62 eV. The spectrum below leaves the coupling out.

#### Which transitions are allowed

A transition's oscillator strength along an axis is f = ΔE |r|² / (ħ²/2m), with r the dipole between its two states, read from VASP's file WAVEDER. It is added up over degenerate levels, for one spin. ħ²/2m is 3.810 eV Å². Here and below, physical constants are CODATA's. V1 is the highest filled band and C1 the lowest empty one. Here a transition counts as allowed if f reaches 0.05 along some axis, as forbidden if it stays under 0.001, and as weak in between. These are the lowest at the points of the further run, among those from at most the 11 highest filled bands to at most the 7 lowest empty ones, with r²SCAN+rVV10's own energies.

At (0.056, -0.25, 0.25):

| ΔE (eV) | From | To | r² along x, y, z (Å²) | f along x | f along y | f along z | Kind |
| --- | --- | --- | --- | --- | --- | --- | --- |
| 0.394 | V1 (Se p 63% and Ti d 35%) | C1 (Ti d 78% and Se p 16%) | 0.0014, 0.0008, 0.0208 | 0.0001 | 0.0001 | 0.0022 | weak |
| 0.455 | V2 (Se p 66% and Ti d 32%) | C1 (Ti d 78% and Se p 16%) | 0.0016, 0.0108, 0.0104 | 0.0002 | 0.0013 | 0.0012 | weak |
| 0.645 | V1 (Se p 63% and Ti d 35%) | C2 (Ti d 82% and Se p 12%) | 0.0048, 0.0454, 0.0385 | 0.0008 | 0.0077 | 0.0065 | weak |
| 0.697 | V1 (Se p 63% and Ti d 35%) | C3 (Ti d 79% and Se p 15%) | 0.0064, 0.0171, 0.0029 | 0.0012 | 0.0031 | 0.0005 | weak |
| 0.706 | V2 (Se p 66% and Ti d 32%) | C2 (Ti d 82% and Se p 12%) | 0.0089, 0.1677, 0.0619 | 0.0016 | 0.0311 | 0.0115 | weak |
| 0.737 | V3 (Se p 83% and Ti d 15%) | C1 (Ti d 78% and Se p 16%) | 0.0213, 0.0183, 0.0166 | 0.0041 | 0.0035 | 0.0032 | weak |
| 0.758 | V2 (Se p 66% and Ti d 32%) | C3 (Ti d 79% and Se p 15%) | 0.0148, 0.0771, 0.0413 | 0.0029 | 0.0153 | 0.0082 | weak |
| 0.822 | V1 (Se p 63% and Ti d 35%) | C4 (Ti d 80% and Se p 13%) | 0.0004, 0.0158, 0.0111 | 0.0001 | 0.0034 | 0.0024 | weak |
| 0.880 | V4 (Se p 86% and Ti d 12%) | C1 (Ti d 78% and Se p 16%) | 0.0154, 0.0022, 0.0020 | 0.0036 | 0.0005 | 0.0004 | weak |
| 0.883 | V2 (Se p 66% and Ti d 32%) | C4 (Ti d 80% and Se p 13%) | 0.0003, 0.0721, 0.0129 | 0.0001 | 0.0167 | 0.0030 | weak |
| 0.938 | V5 (Se p 80% and Ti d 13%) | C1 (Ti d 78% and Se p 16%) | 0.0086, 0.0115, 0.0068 | 0.0021 | 0.0028 | 0.0017 | weak |
| 0.988 | V3 (Se p 83% and Ti d 15%) | C2 (Ti d 82% and Se p 12%) | 0.0232, 0.0061, 0.0093 | 0.0060 | 0.0016 | 0.0024 | weak |

At Γ:

| ΔE (eV) | From | To | r² along x, y, z (Å²) | f along x | f along y | f along z | Kind |
| --- | --- | --- | --- | --- | --- | --- | --- |
| 0.219 | V1 (Se p 62% and Ti d 37%) | C1 (Ti d 79% and Se p 14%) | 0.1443, 0.0000, 0.0004 | 0.0083 | 0.0000 | 0.0000 | weak |
| 0.284 | V2 (Se p 66% and Ti d 32%) | C1 (Ti d 79% and Se p 14%) | 0.1325, 0.0000, 0.0000 | 0.0099 | 0.0000 | 0.0000 | weak |
| 0.517 | V1 (Se p 62% and Ti d 37%) | C2 (Ti d 79% and Se p 14%) | 0.1885, 0.0001, 0.0000 | 0.0256 | 0.0000 | 0.0000 | weak |
| 0.537 | V3 (Se p 85% and Ti d 13%) | C1 (Ti d 79% and Se p 14%) | 0.3631, 0.0000, 0.0000 | 0.0512 | 0.0000 | 0.0000 | allowed |
| 0.567 | V1 (Se p 62% and Ti d 37%) | C3 (Ti d 82% and Se p 11%) | 0.0077, 0.0000, 0.0001 | 0.0011 | 0.0000 | 0.0000 | weak |
| 0.581 | V2 (Se p 66% and Ti d 32%) | C2 (Ti d 79% and Se p 14%) | 0.0323, 0.0000, 0.0000 | 0.0049 | 0.0000 | 0.0000 | weak |
| 0.631 | V2 (Se p 66% and Ti d 32%) | C3 (Ti d 82% and Se p 11%) | 0.3656, 0.0000, 0.0000 | 0.0606 | 0.0000 | 0.0000 | allowed |
| 0.678 | V4 (Se p 82% and Ti d 16%) | C1 (Ti d 79% and Se p 14%) | 0.1128, 0.0000, 0.0000 | 0.0201 | 0.0000 | 0.0000 | weak |
| 0.693 | V1 (Se p 62% and Ti d 37%) | C4 (Ti d 81% and Se p 11%) | 0.0028, 0.0000, 0.0000 | 0.0005 | 0.0000 | 0.0000 | forbidden |
| 0.757 | V2 (Se p 66% and Ti d 32%) | C4 (Ti d 81% and Se p 11%) | 0.0417, 0.0000, 0.0000 | 0.0083 | 0.0000 | 0.0000 | weak |
| 0.831 | V5 (Se p 75% and Ti d 19%) | C1 (Ti d 79% and Se p 14%) | 0.0000, 0.0027, 0.0025 | 0.0000 | 0.0006 | 0.0006 | forbidden |
| 0.835 | V3 (Se p 85% and Ti d 13%) | C2 (Ti d 79% and Se p 14%) | 0.0158, 0.0000, 0.0000 | 0.0035 | 0.0000 | 0.0000 | weak |

The lowest transition, at Γ, goes from Se p 62% and Ti d 37% to Ti d 79% and Se p 14%. It is weak, with f = 0.008 along x. The lowest allowed one at the points listed lies 0.318 eV higher, at Γ.

#### The spectrum

These are rows of VASP's imaginary part, every 0.1 eV and then every 0.5, on the 9×2×2 mesh, from just under the gap, before any shift.

```
  frequency dependent IMAGINARY DIELECTRIC FUNCTION (independent particle, no local field effects) density-density
     E(ev)      X         Y         Z
    0.000000   -0.000000    0.000000    0.000000
    0.100000    0.018799    0.003316    0.004075
    0.200000    0.004413    0.003564    0.003288
    0.300000    0.003516    0.005143    0.018570
    0.400000    0.006321    0.011749    0.040927
    0.500000    0.010321    0.022092    0.026382
    0.600000    0.055558    0.147360    0.080755
    0.700000    0.695495    0.455622    0.210924
    0.800000    2.256840    0.510569    0.202254
    0.900000    3.053879    0.571869    0.182231
    1.000000    3.260618    1.079172    0.508302
    1.100000    3.835797    2.026979    1.107717
    1.200000    5.036021    2.126965    1.676447
    1.300000    6.203827    2.165398    2.031648
    1.400000    5.784975    2.584799    1.797196
    1.500000    6.291016    2.629598    2.254508
    1.600000   10.836902    3.060364    3.207572
    1.700000   12.158167    4.952218    3.372317
    1.800000   12.176731    5.742076    3.607879
    1.900000   13.428794    5.997662    3.913618
    2.000000   11.664507    5.495953    4.107447
    2.100000    6.514591    4.719933    3.838928
    2.200000    5.093863    3.662878    3.634715
    2.300000    5.384738    3.804484    4.159726
    2.400000    4.781660    4.343463    4.473027
    2.500000    4.212163    4.717925    4.818259
    2.600000    4.214086    4.689601    4.985281
    2.700000    4.348485    4.492051    4.793151
    2.800000    4.150715    4.587937    4.224790
    2.900000    4.151385    5.538868    3.913970
    3.000000    3.965939    5.312200    3.799320
    3.100000    3.885889    5.106349    3.689623
    3.200000    3.886541    5.131779    3.685235
    3.300000    4.010690    4.947231    4.022938
    3.400000    3.950442    4.805030    4.221701
    3.500000    4.538100    4.992538    4.705330
    3.600000    5.053231    5.269797    5.494129
    3.700000    5.112365    5.299245    5.693590
    3.800000    5.337879    5.401823    5.467137
    3.900000    5.403762    5.551984    5.605891
    4.000000    5.437401    5.678507    5.853161
    4.100000    5.309198    5.993034    5.576238
    4.200000    5.325659    6.581274    5.729261
    4.300000    6.018205    6.838088    5.676511
    4.400000    6.820420    7.032823    6.002618
    4.500000    6.678884    7.174065    6.430310
    4.600000    6.536520    6.766233    6.370165
    4.700000    6.879824    6.323326    5.755331
    4.800000    7.737653    6.001798    5.682484
    4.900000    9.337609    5.634272    6.024073
    5.000000    9.258266    5.372262    6.234032
    5.100000    8.132081    5.683288    6.859868
    5.200000    8.622287    6.195411    7.135949
    5.300000   10.810863    6.210942    6.821338
    5.400000   12.820068    6.173393    7.177283
    5.500000   12.036841    6.256693    7.399231
    5.600000   11.280175    6.117245    7.588616
    5.700000   10.227793    5.737892    7.282959
    5.800000    9.295347    5.688389    7.228622
    5.900000    7.335786    5.711951    7.502209
    6.000000    6.189755    5.764470    7.343972
    6.100000    5.931589    5.855892    6.907109
    6.200000    5.875064    6.055093    6.660214
    6.300000    5.286270    6.060176    6.488014
    6.400000    4.597493    5.937342    6.327027
    6.500000    4.020939    5.756771    6.130232
    6.600000    3.955759    5.301462    5.937036
    6.700000    4.128290    5.280186    6.069847
    6.800000    4.204892    5.140015    5.921971
    6.900000    4.461594    4.975302    5.874781
    7.000000    4.552973    5.103001    6.063986
    7.100000    4.720570    4.939351    5.933535
    7.200000    4.636355    4.825314    5.568424
    7.300000    4.490892    4.765909    5.649076
    7.400000    4.888482    4.913275    5.871478
    7.500000    5.110606    4.924313    5.731895
    7.600000    4.892350    4.966800    5.783162
    7.700000    4.836859    4.732335    5.891832
    7.800000    5.200037    4.627718    5.926975
    7.900000    5.110736    4.744970    6.052119
    8.000000    4.765173    4.750684    5.975420
    8.100000    4.735688    4.607132    5.734134
    8.200000    4.803300    4.730476    5.657683
    8.300000    4.318825    4.774243    5.764664
    8.400000    4.055079    4.774075    6.003829
    8.500000    4.142438    4.662398    5.937131
    8.600000    4.149246    4.461724    5.458286
    8.700000    4.174866    4.513281    5.317634
    8.800000    4.035527    4.713902    5.211825
    8.900000    3.950545    4.556063    4.902460
    9.000000    4.084504    4.508238    4.704457
    9.100000    4.114472    4.632007    4.639034
    9.200000    3.920968    4.488965    4.644850
    9.300000    3.842883    4.497628    4.471980
    9.400000    3.921529    4.450061    4.427940
    9.500000    4.014108    4.273114    4.372385
    9.600000    3.750760    4.248488    4.252676
    9.700000    3.567568    4.260608    4.261797
    9.800000    3.426332    4.127733    4.212830
    9.900000    3.283807    3.919529    3.996048
   10.000000    3.286550    3.788352    3.883720
   10.100000    3.326936    3.849824    3.823937
   10.200000    3.524587    3.859265    3.607845
   10.500000    3.098481    3.603706    3.228268
   11.000000    2.711238    3.110380    2.911225
   11.500000    2.210945    3.078045    2.424714
   12.000000    1.951264    2.430118    2.088650
   12.500000    1.662483    2.122694    1.795323
   13.000000    1.402772    1.844642    1.571357
   13.500000    1.211843    1.472721    1.346560
   14.000000    1.128432    1.264225    1.188415
   14.500000    1.100321    1.148327    1.008725
   15.000000    0.973303    0.905162    0.842409
   15.500000    0.802593    0.758602    0.705827
   16.000000    0.702449    0.692581    0.601472
   16.500000    0.632178    0.606167    0.566101
   17.000000    0.527461    0.557532    0.516594
   17.500000    0.464958    0.506200    0.454818
   18.000000    0.425389    0.445395    0.402603
   18.500000    0.395465    0.402925    0.375535
   19.000000    0.365564    0.376664    0.337737
   19.500000    0.332462    0.332809    0.309744
   20.000000    0.290167    0.305119    0.277935
   20.500000    0.265913    0.270002    0.249297
   21.000000    0.228887    0.252493    0.231765
```

Every transition under 30 eV was moved up by the 0.402 eV that brings the gap to HSE06's, with its dipole kept, and ε₁ was found again. That takes the mean static permittivity from 9.40 to 8.41, with principal values from 7.12 to 9.92.

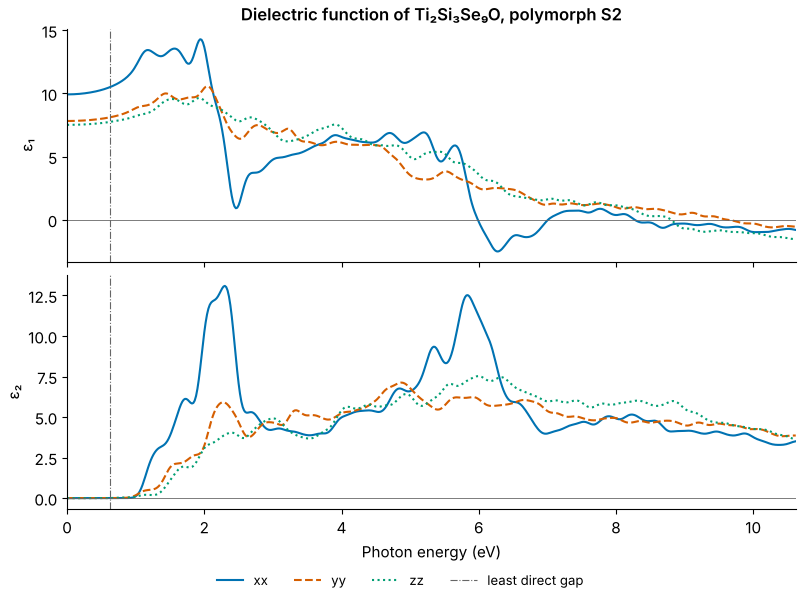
The real (top) and imaginary (bottom) diagonal parts of the dielectric tensor from independent transitions in r²SCAN+rVV10, moved up by 0.40 eV to HSE06's gap, smoothed by 0.05 eV.

The table gives the tensor that results, in the axes above, each value as a mean over 0.02 eV. The complex index is n + ik = √ε, the absorption coefficient is α = 4πk/λ, and the reflectance face on is |(√ε − 1)/(√ε + 1)|². In the table n, k and α are those of the mean of the tensor's diagonal, and R is the mean over its three principal polarisations.

| Energy (eV) | ε₁ xx | ε₁ yy | ε₁ zz | ε₁ xy | ε₁ xz | ε₁ yz | ε₂ xx | ε₂ yy | ε₂ zz | ε₂ xy | ε₂ xz | ε₂ yz | n | k | α (1/µm) | R (%) |
| --- | --- | --- | --- | --- | --- | --- | --- | --- | --- | --- | --- | --- | --- | --- | --- | --- |
| 0.0 | 9.92 | 7.82 | 7.51 | 0.00 | 0.00 | -0.52 | 0.00 | 0.00 | 0.00 | 0.00 | 0.00 | 0.00 | 2.901 | 0.000 | 0.00 | 23.6 |
| 0.1 | 9.93 | 7.82 | 7.52 | 0.00 | 0.00 | -0.52 | 0.00 | 0.00 | 0.00 | 0.00 | 0.00 | 0.00 | 2.902 | 0.000 | 0.00 | 23.6 |
| 0.2 | 9.97 | 7.84 | 7.53 | 0.00 | 0.00 | -0.53 | 0.00 | 0.00 | 0.00 | 0.00 | 0.00 | 0.00 | 2.907 | 0.000 | 0.00 | 23.7 |
| 0.3 | 10.04 | 7.87 | 7.56 | 0.00 | 0.00 | -0.54 | 0.00 | 0.00 | 0.00 | 0.00 | 0.00 | 0.00 | 2.914 | 0.000 | 0.00 | 23.8 |
| 0.4 | 10.13 | 7.92 | 7.60 | 0.00 | 0.00 | -0.55 | 0.00 | 0.00 | 0.00 | 0.00 | 0.00 | 0.00 | 2.924 | 0.000 | 0.00 | 23.9 |
| 0.5 | 10.26 | 7.99 | 7.65 | 0.00 | 0.00 | -0.57 | 0.00 | 0.00 | 0.00 | 0.00 | 0.00 | 0.00 | 2.938 | 0.000 | 0.00 | 24.1 |
| 0.6 | 10.44 | 8.08 | 7.72 | 0.00 | 0.00 | -0.59 | 0.00 | 0.00 | 0.00 | 0.00 | 0.00 | 0.00 | 2.957 | 0.000 | 0.00 | 24.3 |
| 0.7 | 10.67 | 8.19 | 7.81 | 0.00 | 0.00 | -0.63 | 0.00 | 0.00 | 0.01 | 0.00 | 0.00 | 0.00 | 2.982 | 0.001 | 0.01 | 24.6 |
| 0.8 | 10.97 | 8.34 | 7.90 | 0.00 | 0.00 | -0.68 | 0.00 | 0.01 | 0.04 | 0.00 | 0.00 | -0.01 | 3.012 | 0.003 | 0.02 | 24.9 |
| 0.9 | 11.40 | 8.55 | 8.02 | 0.00 | 0.00 | -0.75 | 0.00 | 0.02 | 0.03 | 0.00 | 0.00 | -0.02 | 3.053 | 0.003 | 0.03 | 25.4 |
| 1.0 | 12.10 | 8.86 | 8.22 | 0.00 | 0.00 | -0.87 | 0.05 | 0.15 | 0.08 | 0.00 | 0.00 | -0.11 | 3.119 | 0.015 | 0.15 | 26.2 |
| 1.1 | 13.24 | 9.01 | 8.35 | 0.00 | 0.00 | -0.87 | 0.68 | 0.45 | 0.21 | 0.00 | 0.00 | -0.29 | 3.194 | 0.070 | 0.78 | 27.0 |
| 1.2 | 13.49 | 9.08 | 8.46 | -0.01 | 0.00 | -0.79 | 2.23 | 0.51 | 0.20 | 0.00 | 0.00 | -0.30 | 3.220 | 0.152 | 1.85 | 27.4 |
| 1.3 | 13.05 | 9.46 | 8.82 | -0.01 | 0.00 | -0.92 | 3.02 | 0.56 | 0.17 | 0.00 | 0.00 | -0.27 | 3.238 | 0.193 | 2.55 | 27.8 |
| 1.4 | 12.87 | 10.04 | 9.33 | 0.00 | 0.00 | -1.16 | 3.19 | 1.06 | 0.48 | 0.00 | 0.00 | -0.54 | 3.287 | 0.240 | 3.40 | 28.5 |
| 1.5 | 13.47 | 9.91 | 9.57 | -0.01 | 0.00 | -0.95 | 3.76 | 2.00 | 1.09 | 0.00 | 0.00 | -1.07 | 3.332 | 0.343 | 5.22 | 29.2 |
| 1.6 | 13.62 | 9.48 | 9.54 | 0.00 | 0.00 | -0.40 | 5.04 | 2.13 | 1.68 | -0.01 | 0.01 | -1.14 | 3.329 | 0.443 | 7.19 | 29.5 |
| 1.7 | 12.78 | 9.56 | 9.10 | -0.01 | -0.01 | -0.03 | 6.32 | 2.18 | 2.04 | -0.01 | 0.01 | -0.82 | 3.281 | 0.535 | 9.21 | 29.3 |
| 1.8 | 12.05 | 9.74 | 9.19 | 0.00 | -0.01 | -0.14 | 5.78 | 2.55 | 1.79 | -0.01 | 0.00 | -0.36 | 3.255 | 0.519 | 9.46 | 29.0 |
| 1.9 | 14.20 | 9.65 | 9.71 | 0.00 | -0.01 | -0.52 | 6.16 | 2.66 | 2.27 | -0.01 | 0.00 | -0.21 | 3.389 | 0.546 | 10.51 | 30.3 |
| 2.0 | 14.16 | 10.55 | 9.46 | 0.00 | 0.00 | -1.07 | 10.65 | 3.02 | 3.19 | -0.02 | 0.00 | -0.55 | 3.471 | 0.810 | 16.41 | 32.2 |
| 2.1 | 10.49 | 10.51 | 8.98 | 0.02 | -0.01 | -0.81 | 12.26 | 4.87 | 3.34 | -0.02 | 0.01 | -1.45 | 3.323 | 1.027 | 21.85 | 32.6 |
| 2.2 | 8.70 | 9.22 | 8.87 | 0.02 | -0.02 | 0.25 | 12.27 | 5.78 | 3.61 | -0.01 | 0.00 | -1.44 | 3.195 | 1.130 | 25.19 | 32.6 |
| 2.3 | 5.99 | 7.90 | 8.54 | 0.02 | -0.01 | 0.26 | 13.47 | 6.01 | 3.92 | 0.01 | -0.02 | -0.39 | 3.023 | 1.290 | 30.07 | 32.7 |
| 2.4 | 1.37 | 6.92 | 8.11 | 0.01 | 0.00 | -0.56 | 11.68 | 5.44 | 4.09 | 0.02 | -0.02 | -0.71 | 2.684 | 1.317 | 32.04 | 32.0 |
| 2.5 | 0.73 | 6.30 | 7.68 | 0.00 | 0.01 | 0.04 | 6.58 | 4.74 | 3.84 | 0.01 | -0.01 | -1.25 | 2.444 | 1.034 | 26.20 | 27.9 |
| 2.6 | 3.29 | 6.63 | 8.03 | 0.00 | 0.01 | 0.46 | 5.07 | 3.72 | 3.63 | 0.00 | -0.01 | -0.81 | 2.574 | 0.804 | 21.18 | 24.5 |
| 2.7 | 3.76 | 7.40 | 8.13 | 0.00 | 0.01 | 0.35 | 5.42 | 3.82 | 4.17 | 0.00 | 0.00 | -0.39 | 2.670 | 0.837 | 22.90 | 25.5 |
| 2.8 | 3.72 | 7.55 | 7.86 | 0.00 | -0.01 | 0.17 | 4.83 | 4.37 | 4.52 | 0.00 | 0.00 | -0.19 | 2.667 | 0.858 | 24.34 | 25.3 |
| 2.9 | 4.24 | 7.17 | 7.47 | 0.00 | 0.00 | -0.18 | 4.22 | 4.72 | 4.81 | 0.01 | -0.02 | 0.01 | 2.653 | 0.863 | 25.38 | 24.7 |
| 3.0 | 4.82 | 6.93 | 6.98 | 0.00 | 0.01 | -0.71 | 4.21 | 4.68 | 4.96 | 0.00 | -0.01 | -0.16 | 2.647 | 0.871 | 26.50 | 24.7 |
| 3.1 | 4.92 | 6.80 | 6.36 | 0.00 | 0.01 | -0.98 | 4.34 | 4.49 | 4.76 | 0.00 | 0.00 | -0.68 | 2.605 | 0.870 | 27.34 | 24.1 |
| 3.2 | 5.00 | 7.33 | 6.17 | -0.01 | 0.01 | -0.92 | 4.14 | 4.63 | 4.25 | 0.01 | 0.00 | -1.35 | 2.618 | 0.829 | 26.88 | 23.8 |
| 3.3 | 5.18 | 6.90 | 6.26 | -0.01 | 0.00 | -0.22 | 4.14 | 5.53 | 3.95 | 0.00 | 0.01 | -1.86 | 2.620 | 0.866 | 28.97 | 24.3 |
| 3.4 | 5.27 | 6.18 | 6.43 | 0.00 | 0.00 | 0.42 | 3.98 | 5.28 | 3.78 | 0.00 | -0.01 | -1.57 | 2.582 | 0.842 | 29.01 | 24.0 |
| 3.5 | 5.52 | 6.20 | 6.63 | 0.00 | 0.01 | 0.57 | 3.87 | 5.05 | 3.66 | 0.00 | 0.00 | -1.18 | 2.601 | 0.806 | 28.61 | 23.9 |
| 3.6 | 5.84 | 6.04 | 6.98 | 0.00 | 0.00 | 0.50 | 3.89 | 5.15 | 3.70 | 0.00 | 0.00 | -0.96 | 2.633 | 0.806 | 29.41 | 24.2 |
| 3.7 | 5.98 | 5.86 | 7.22 | 0.00 | 0.01 | 0.40 | 4.02 | 4.98 | 4.02 | 0.00 | 0.00 | -0.97 | 2.651 | 0.819 | 30.70 | 24.5 |
| 3.8 | 6.35 | 5.97 | 7.33 | 0.00 | 0.00 | 0.44 | 3.96 | 4.80 | 4.21 | 0.00 | 0.01 | -0.99 | 2.684 | 0.805 | 31.02 | 24.7 |
| 3.9 | 6.79 | 6.20 | 7.61 | 0.00 | -0.01 | 0.49 | 4.53 | 4.96 | 4.71 | 0.00 | 0.00 | -1.05 | 2.758 | 0.858 | 33.93 | 25.9 |
| 4.0 | 6.53 | 6.12 | 7.34 | 0.00 | 0.00 | 0.62 | 5.03 | 5.27 | 5.48 | 0.00 | -0.01 | -1.05 | 2.752 | 0.955 | 38.73 | 26.7 |
| 4.1 | 6.41 | 5.92 | 6.64 | 0.00 | 0.00 | 0.74 | 5.14 | 5.33 | 5.68 | 0.00 | 0.00 | -1.03 | 2.705 | 0.995 | 41.37 | 26.7 |
| 4.2 | 6.28 | 5.96 | 6.40 | 0.00 | 0.00 | 0.82 | 5.34 | 5.38 | 5.48 | 0.00 | 0.00 | -0.98 | 2.688 | 1.005 | 42.76 | 26.6 |
| 4.3 | 6.15 | 5.88 | 6.41 | 0.00 | 0.00 | 0.94 | 5.38 | 5.54 | 5.60 | 0.01 | -0.01 | -0.91 | 2.683 | 1.026 | 44.72 | 26.8 |
| 4.4 | 6.12 | 5.96 | 6.07 | 0.00 | 0.02 | 0.98 | 5.43 | 5.70 | 5.83 | 0.01 | 0.00 | -0.87 | 2.677 | 1.056 | 47.11 | 27.1 |
| 4.5 | 6.10 | 5.88 | 5.85 | -0.01 | 0.01 | 1.17 | 5.32 | 5.99 | 5.60 | 0.00 | 0.01 | -0.81 | 2.659 | 1.060 | 48.36 | 27.0 |
| 4.6 | 6.55 | 5.82 | 5.93 | 0.00 | 0.00 | 1.24 | 5.31 | 6.53 | 5.71 | -0.01 | 0.01 | -0.63 | 2.698 | 1.084 | 50.55 | 27.7 |
| 4.7 | 6.98 | 5.21 | 5.79 | 0.01 | 0.00 | 1.22 | 6.00 | 6.84 | 5.69 | 0.00 | 0.01 | -0.45 | 2.702 | 1.143 | 54.46 | 28.4 |
| 4.8 | 6.55 | 4.85 | 5.97 | 0.00 | 0.00 | 1.17 | 6.80 | 7.04 | 5.98 | 0.00 | 0.00 | -0.52 | 2.699 | 1.224 | 59.54 | 29.2 |
| 4.9 | 5.98 | 4.12 | 5.58 | 0.00 | 0.00 | 1.40 | 6.70 | 7.17 | 6.43 | -0.01 | 0.00 | -0.48 | 2.625 | 1.289 | 64.02 | 29.6 |
| 5.0 | 6.24 | 3.47 | 4.89 | 0.01 | 0.00 | 1.50 | 6.53 | 6.79 | 6.39 | 0.00 | 0.01 | -0.21 | 2.554 | 1.286 | 65.18 | 29.2 |
| 5.1 | 6.61 | 3.25 | 4.75 | 0.01 | -0.01 | 1.47 | 6.87 | 6.33 | 5.76 | 0.01 | 0.00 | -0.02 | 2.534 | 1.247 | 64.46 | 28.5 |
| 5.2 | 7.06 | 3.18 | 5.23 | 0.00 | 0.00 | 1.44 | 7.73 | 5.98 | 5.66 | 0.01 | 0.00 | 0.16 | 2.590 | 1.246 | 65.68 | 28.7 |
| 5.3 | 6.36 | 3.18 | 5.36 | -0.01 | 0.00 | 1.33 | 9.35 | 5.67 | 6.04 | 0.00 | 0.00 | 0.36 | 2.605 | 1.347 | 72.37 | 29.6 |
| 5.4 | 4.58 | 3.49 | 5.37 | 0.00 | 0.00 | 1.09 | 9.25 | 5.39 | 6.24 | -0.01 | 0.00 | 0.41 | 2.525 | 1.378 | 75.42 | 29.3 |
| 5.5 | 4.68 | 3.90 | 5.36 | 0.01 | 0.00 | 1.04 | 8.14 | 5.67 | 6.85 | -0.01 | 0.00 | 0.24 | 2.545 | 1.352 | 75.39 | 29.3 |
| 5.6 | 5.80 | 3.69 | 4.61 | 0.01 | 0.00 | 1.27 | 8.65 | 6.18 | 7.12 | 0.01 | 0.00 | 0.25 | 2.588 | 1.414 | 80.24 | 30.5 |
| 5.7 | 5.96 | 3.28 | 4.49 | 0.00 | -0.01 | 1.35 | 10.72 | 6.22 | 6.83 | 0.01 | 0.00 | 0.65 | 2.620 | 1.512 | 87.38 | 31.6 |
| 5.8 | 3.81 | 3.09 | 4.45 | 0.00 | 0.00 | 1.01 | 12.74 | 6.16 | 7.18 | 0.00 | -0.01 | 0.89 | 2.575 | 1.688 | 99.24 | 33.2 |
| 5.9 | 1.08 | 2.90 | 4.07 | 0.00 | 0.01 | 0.75 | 12.18 | 6.26 | 7.39 | 0.01 | -0.01 | 0.87 | 2.419 | 1.780 | 106.42 | 34.2 |
| 6.0 | -0.18 | 2.44 | 3.59 | -0.01 | 0.01 | 0.46 | 11.27 | 6.13 | 7.60 | 0.00 | 0.00 | 0.72 | 2.292 | 1.818 | 110.54 | 34.7 |
| 6.1 | -1.19 | 2.39 | 3.07 | 0.00 | 0.00 | 0.49 | 10.21 | 5.74 | 7.30 | -0.01 | 0.01 | 0.33 | 2.157 | 1.797 | 111.08 | 34.4 |
| 6.2 | -2.27 | 2.52 | 3.12 | 0.00 | 0.00 | 0.82 | 9.30 | 5.67 | 7.19 | 0.00 | 0.01 | 0.22 | 2.073 | 1.782 | 111.97 | 34.9 |
| 6.3 | -2.60 | 2.51 | 2.81 | 0.00 | -0.01 | 1.13 | 7.34 | 5.72 | 7.50 | 0.00 | 0.01 | 0.40 | 1.978 | 1.733 | 110.67 | 35.2 |
| 6.4 | -1.92 | 2.46 | 2.13 | 0.00 | -0.01 | 1.22 | 6.19 | 5.77 | 7.36 | 0.00 | 0.00 | 0.78 | 1.922 | 1.675 | 108.65 | 34.2 |
| 6.5 | -1.18 | 2.41 | 1.86 | 0.00 | -0.01 | 1.06 | 5.89 | 5.85 | 6.91 | 0.00 | -0.01 | 1.12 | 1.914 | 1.623 | 106.95 | 32.6 |
| 6.6 | -1.28 | 2.22 | 1.83 | 0.01 | 0.00 | 0.77 | 5.89 | 6.04 | 6.66 | 0.00 | -0.01 | 1.31 | 1.896 | 1.635 | 109.36 | 32.6 |
| 6.7 | -1.41 | 1.86 | 1.69 | 0.01 | 0.00 | 0.45 | 5.31 | 6.05 | 6.50 | 0.00 | 0.00 | 1.34 | 1.832 | 1.626 | 110.39 | 32.6 |
| 6.8 | -1.25 | 1.59 | 1.63 | 0.00 | 0.00 | 0.27 | 4.62 | 5.95 | 6.33 | 0.01 | 0.00 | 1.19 | 1.779 | 1.584 | 109.16 | 31.9 |
| 6.9 | -0.71 | 1.25 | 1.51 | 0.00 | 0.01 | 0.19 | 4.04 | 5.78 | 6.15 | 0.00 | 0.00 | 1.21 | 1.739 | 1.531 | 107.05 | 30.3 |
| 7.0 | 0.00 | 1.17 | 1.62 | 0.00 | 0.00 | -0.03 | 3.95 | 5.31 | 5.91 | 0.01 | 0.01 | 1.11 | 1.742 | 1.451 | 102.97 | 27.8 |
| 7.1 | 0.33 | 1.33 | 1.68 | 0.00 | 0.00 | -0.07 | 4.13 | 5.27 | 6.06 | 0.01 | 0.01 | 0.91 | 1.786 | 1.443 | 103.81 | 27.5 |
| 7.2 | 0.58 | 1.16 | 1.46 | -0.01 | -0.01 | 0.00 | 4.21 | 5.15 | 5.95 | 0.00 | 0.01 | 0.82 | 1.772 | 1.440 | 105.05 | 27.3 |
| 7.3 | 0.72 | 1.29 | 1.58 | -0.01 | -0.01 | 0.04 | 4.46 | 4.97 | 5.88 | 0.00 | 0.00 | 0.83 | 1.795 | 1.422 | 105.22 | 26.9 |
| 7.4 | 0.72 | 1.28 | 1.46 | 0.00 | 0.00 | 0.11 | 4.54 | 5.08 | 6.05 | 0.00 | 0.00 | 0.90 | 1.803 | 1.449 | 108.69 | 27.4 |
| 7.5 | 0.72 | 1.13 | 1.12 | 0.00 | 0.00 | -0.09 | 4.73 | 4.94 | 5.94 | 0.00 | 0.00 | 1.11 | 1.773 | 1.467 | 111.52 | 27.7 |
| 7.6 | 0.49 | 1.18 | 1.16 | 0.00 | 0.00 | -0.33 | 4.64 | 4.83 | 5.56 | 0.00 | 0.00 | 0.89 | 1.738 | 1.441 | 111.00 | 27.3 |
| 7.7 | 0.79 | 1.26 | 1.45 | 0.00 | 0.00 | -0.22 | 4.48 | 4.77 | 5.65 | 0.00 | 0.00 | 0.73 | 1.771 | 1.403 | 109.49 | 26.5 |
| 7.8 | 0.90 | 1.28 | 1.25 | 0.00 | 0.00 | -0.16 | 4.91 | 4.91 | 5.89 | 0.00 | -0.01 | 0.83 | 1.802 | 1.452 | 114.76 | 27.4 |
| 7.9 | 0.54 | 1.16 | 1.12 | 0.00 | 0.00 | -0.30 | 5.10 | 4.93 | 5.72 | 0.00 | 0.00 | 0.89 | 1.771 | 1.482 | 118.70 | 28.1 |
| 8.0 | 0.32 | 0.99 | 1.17 | 0.00 | 0.00 | -0.42 | 4.89 | 4.98 | 5.81 | 0.00 | 0.00 | 0.86 | 1.749 | 1.494 | 121.16 | 28.5 |
| 8.1 | 0.50 | 0.83 | 1.01 | -0.01 | 0.00 | -0.55 | 4.86 | 4.74 | 5.89 | 0.00 | 0.00 | 0.77 | 1.733 | 1.489 | 122.28 | 28.3 |
| 8.2 | 0.29 | 0.97 | 0.92 | 0.00 | 0.00 | -0.64 | 5.20 | 4.62 | 5.92 | 0.00 | -0.01 | 0.58 | 1.735 | 1.512 | 125.68 | 28.9 |
| 8.3 | -0.12 | 1.02 | 0.70 | 0.00 | 0.00 | -0.50 | 5.09 | 4.74 | 6.04 | 0.00 | 0.00 | 0.38 | 1.710 | 1.547 | 130.12 | 29.8 |
| 8.4 | -0.26 | 0.82 | 0.41 | -0.01 | 0.00 | -0.37 | 4.77 | 4.75 | 5.96 | 0.00 | 0.00 | 0.48 | 1.658 | 1.557 | 132.53 | 30.2 |
| 8.5 | -0.17 | 0.86 | 0.25 | -0.01 | 0.00 | -0.47 | 4.74 | 4.62 | 5.75 | 0.00 | 0.00 | 0.51 | 1.637 | 1.539 | 132.59 | 29.8 |
| 8.6 | -0.47 | 0.86 | 0.30 | 0.00 | 0.01 | -0.48 | 4.81 | 4.72 | 5.67 | 0.00 | 0.00 | 0.43 | 1.628 | 1.555 | 135.58 | 30.3 |
| 8.7 | -0.72 | 0.75 | 0.28 | 0.00 | 0.00 | -0.49 | 4.30 | 4.77 | 5.76 | 0.00 | 0.01 | 0.42 | 1.589 | 1.556 | 137.24 | 30.8 |
| 8.8 | -0.36 | 0.59 | 0.06 | 0.00 | 0.00 | -0.50 | 4.07 | 4.78 | 6.01 | 0.00 | 0.00 | 0.33 | 1.589 | 1.559 | 139.01 | 30.5 |
| 8.9 | -0.32 | 0.42 | -0.52 | 0.00 | 0.00 | -0.41 | 4.15 | 4.66 | 5.93 | 0.00 | 0.00 | 0.37 | 1.546 | 1.590 | 143.40 | 31.2 |
| 9.0 | -0.29 | 0.42 | -0.73 | 0.00 | 0.00 | -0.56 | 4.14 | 4.47 | 5.48 | 0.00 | 0.00 | 0.41 | 1.500 | 1.565 | 142.73 | 30.9 |
| 9.1 | -0.38 | 0.60 | -0.69 | 0.00 | 0.00 | -0.58 | 4.17 | 4.51 | 5.32 | 0.00 | 0.00 | 0.27 | 1.502 | 1.553 | 143.22 | 30.8 |
| 9.2 | -0.45 | 0.42 | -0.90 | -0.01 | 0.00 | -0.58 | 4.03 | 4.71 | 5.21 | 0.00 | 0.00 | 0.21 | 1.475 | 1.577 | 147.04 | 31.6 |
| 9.3 | -0.35 | 0.22 | -0.97 | 0.00 | 0.00 | -0.48 | 3.95 | 4.55 | 4.88 | 0.00 | 0.00 | 0.10 | 1.433 | 1.556 | 146.67 | 31.4 |
| 9.4 | -0.31 | 0.31 | -0.90 | 0.00 | 0.00 | -0.40 | 4.07 | 4.49 | 4.70 | 0.00 | 0.00 | 0.22 | 1.438 | 1.538 | 146.51 | 30.9 |
| 9.5 | -0.54 | 0.17 | -0.81 | 0.00 | 0.00 | -0.53 | 4.12 | 4.63 | 4.64 | 0.00 | 0.00 | 0.26 | 1.430 | 1.561 | 150.33 | 31.6 |
| 9.6 | -0.62 | 0.00 | -0.92 | 0.00 | 0.00 | -0.59 | 3.93 | 4.51 | 4.65 | 0.00 | 0.00 | 0.15 | 1.394 | 1.566 | 152.41 | 32.1 |
| 9.7 | -0.58 | -0.05 | -0.97 | 0.00 | 0.00 | -0.60 | 3.84 | 4.50 | 4.48 | 0.00 | 0.00 | 0.03 | 1.373 | 1.556 | 152.95 | 32.1 |
| 9.8 | -0.53 | -0.22 | -0.96 | 0.00 | 0.00 | -0.43 | 3.93 | 4.45 | 4.43 | 0.00 | 0.00 | -0.04 | 1.367 | 1.562 | 155.14 | 32.2 |
| 9.9 | -0.80 | -0.31 | -1.06 | 0.00 | 0.00 | -0.42 | 4.03 | 4.28 | 4.37 | 0.00 | 0.01 | 0.10 | 1.335 | 1.583 | 158.80 | 33.0 |
| 10.0 | -1.01 | -0.27 | -1.06 | 0.00 | 0.00 | -0.52 | 3.74 | 4.25 | 4.24 | 0.00 | 0.00 | 0.06 | 1.298 | 1.570 | 159.16 | 33.2 |
| 10.1 | -0.97 | -0.42 | -1.10 | 0.00 | 0.00 | -0.49 | 3.57 | 4.27 | 4.27 | 0.00 | 0.00 | -0.03 | 1.283 | 1.573 | 161.03 | 33.5 |
| 10.2 | -0.99 | -0.59 | -1.27 | 0.00 | 0.00 | -0.44 | 3.43 | 4.12 | 4.21 | 0.00 | 0.00 | -0.03 | 1.242 | 1.578 | 163.19 | 34.1 |
| 10.3 | -0.88 | -0.62 | -1.39 | 0.00 | 0.00 | -0.48 | 3.28 | 3.92 | 4.00 | 0.00 | 0.00 | -0.01 | 1.203 | 1.552 | 162.05 | 33.9 |
| 10.4 | -0.79 | -0.53 | -1.35 | 0.00 | -0.01 | -0.49 | 3.28 | 3.80 | 3.89 | 0.00 | 0.00 | -0.10 | 1.199 | 1.525 | 160.76 | 33.2 |
| 10.5 | -0.70 | -0.48 | -1.47 | 0.00 | 0.00 | -0.43 | 3.33 | 3.85 | 3.82 | 0.00 | 0.00 | -0.12 | 1.201 | 1.526 | 162.36 | 33.2 |
| 10.6 | -0.80 | -0.56 | -1.54 | 0.00 | 0.00 | -0.43 | 3.52 | 3.86 | 3.60 | 0.00 | -0.01 | -0.10 | 1.188 | 1.541 | 165.51 | 34.0 |
| 11.0 | -1.19 | -0.91 | -1.46 | 0.00 | 0.00 | -0.34 | 2.96 | 3.54 | 3.14 | 0.00 | 0.00 | -0.28 | 1.058 | 1.519 | 169.32 | 35.8 |
| 11.5 | -1.28 | -0.92 | -1.43 | 0.00 | 0.00 | -0.17 | 2.61 | 3.05 | 2.83 | 0.00 | 0.00 | -0.21 | 0.965 | 1.465 | 170.72 | 36.0 |
| 12.0 | -1.18 | -1.28 | -1.50 | 0.00 | 0.00 | -0.05 | 2.21 | 2.96 | 2.34 | 0.00 | 0.00 | -0.27 | 0.869 | 1.441 | 175.24 | 38.0 |
| 12.5 | -1.16 | -1.18 | -1.33 | 0.00 | 0.00 | -0.03 | 1.88 | 2.39 | 2.03 | 0.00 | 0.00 | -0.16 | 0.777 | 1.351 | 171.22 | 37.9 |
| 13.0 | -1.07 | -1.24 | -1.26 | 0.00 | 0.00 | -0.05 | 1.60 | 2.03 | 1.72 | 0.00 | 0.00 | -0.15 | 0.691 | 1.292 | 170.18 | 39.2 |
| 13.5 | -0.93 | -1.25 | -1.13 | 0.00 | 0.00 | 0.07 | 1.35 | 1.75 | 1.51 | 0.00 | 0.00 | -0.18 | 0.628 | 1.224 | 167.48 | 39.5 |
| 14.0 | -0.71 | -1.09 | -1.02 | 0.00 | 0.00 | 0.06 | 1.22 | 1.40 | 1.33 | 0.00 | 0.00 | -0.02 | 0.583 | 1.131 | 160.52 | 38.2 |
| 14.5 | -0.63 | -0.90 | -0.94 | 0.00 | 0.00 | 0.00 | 1.14 | 1.25 | 1.16 | 0.00 | 0.00 | -0.09 | 0.556 | 1.065 | 156.49 | 37.4 |
| 15.0 | -0.64 | -0.93 | -0.84 | 0.00 | 0.00 | 0.03 | 1.09 | 1.06 | 0.97 | 0.00 | 0.00 | -0.07 | 0.505 | 1.030 | 156.61 | 39.3 |
| 15.5 | -0.66 | -0.75 | -0.71 | 0.00 | 0.00 | 0.06 | 0.89 | 0.88 | 0.82 | 0.00 | 0.00 | -0.06 | 0.452 | 0.954 | 149.88 | 40.1 |
| 16.0 | -0.52 | -0.60 | -0.59 | 0.00 | 0.00 | 0.04 | 0.79 | 0.74 | 0.69 | 0.00 | 0.00 | 0.00 | 0.426 | 0.866 | 140.50 | 38.8 |
| 16.5 | -0.43 | -0.50 | -0.48 | 0.00 | 0.00 | 0.02 | 0.72 | 0.67 | 0.59 | 0.00 | 0.00 | -0.03 | 0.412 | 0.799 | 133.69 | 37.6 |
| 17.0 | -0.39 | -0.38 | -0.39 | 0.00 | 0.00 | 0.02 | 0.61 | 0.59 | 0.55 | 0.00 | 0.00 | -0.01 | 0.396 | 0.737 | 126.91 | 36.5 |
| 17.5 | -0.31 | -0.31 | -0.30 | 0.00 | 0.00 | 0.02 | 0.51 | 0.55 | 0.50 | 0.00 | 0.00 | -0.02 | 0.386 | 0.676 | 119.95 | 35.1 |
| 18.0 | -0.20 | -0.26 | -0.23 | 0.00 | 0.00 | 0.02 | 0.45 | 0.50 | 0.45 | 0.00 | 0.00 | 0.00 | 0.381 | 0.613 | 111.87 | 33.2 |
| 18.5 | -0.14 | -0.18 | -0.16 | 0.00 | 0.00 | 0.01 | 0.41 | 0.45 | 0.39 | 0.00 | 0.00 | 0.00 | 0.380 | 0.551 | 103.41 | 31.2 |
| 19.0 | -0.09 | -0.12 | -0.10 | 0.00 | 0.00 | 0.01 | 0.39 | 0.40 | 0.37 | 0.00 | 0.00 | 0.00 | 0.384 | 0.502 | 96.72 | 29.1 |
| 19.5 | -0.04 | -0.08 | -0.04 | 0.00 | 0.00 | 0.01 | 0.35 | 0.36 | 0.33 | 0.00 | 0.00 | 0.01 | 0.384 | 0.450 | 88.92 | 27.5 |
| 20.0 | 0.00 | -0.01 | 0.00 | 0.00 | 0.00 | 0.00 | 0.33 | 0.33 | 0.30 | 0.00 | 0.00 | 0.00 | 0.397 | 0.401 | 81.25 | 24.8 |
| 20.5 | 0.05 | 0.02 | 0.05 | 0.00 | 0.00 | 0.00 | 0.28 | 0.30 | 0.27 | 0.00 | 0.00 | 0.00 | 0.401 | 0.351 | 72.88 | 23.1 |
| 21.0 | 0.09 | 0.08 | 0.10 | 0.00 | 0.00 | 0.01 | 0.26 | 0.27 | 0.25 | 0.00 | 0.00 | 0.00 | 0.425 | 0.304 | 64.78 | 19.9 |

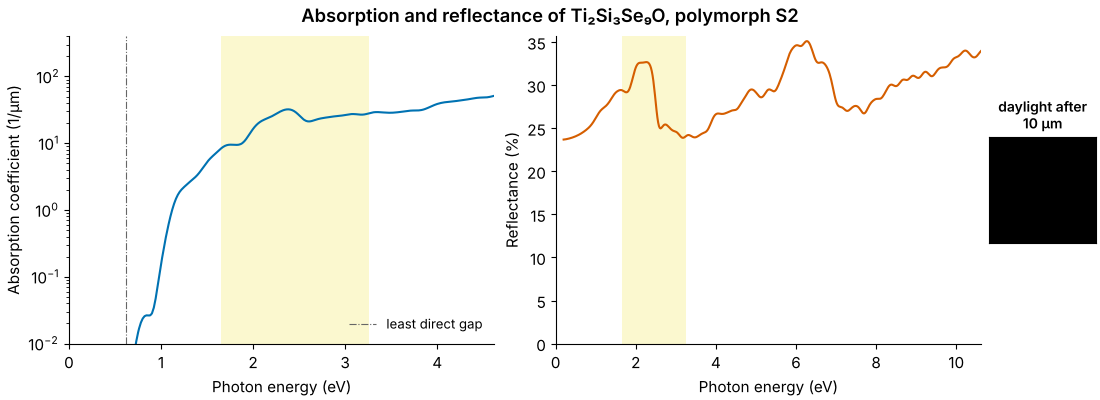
The absorption coefficient of the mean permittivity (left), and the reflectance face on as a mean over polarisations, smoothed by 0.05 eV (middle), moved up by 0.40 eV to HSE06's gap. Yellow marks the visible range. The square is the colour of daylight after 10 µm of the crystal, with no loss to reflection.

Daylight that has passed 10 µm of the crystal has the CIELAB coordinates L* 0, a* 0, b* 0, which is black. With no shift it has L* 0, a* 0, b* 0, which is black. Daylight and the eye are the CIE's standards, D65 and the observer of 1931.

These are the most prominent peaks of the mean ε₂ between bands below 11 eV, after smoothing by 0.1 eV. The shares are those of the transitions within 0.25 eV of each, by the shells on which they start and end.

| Energy (eV) | ε₂ | Largest shares |
| --- | --- | --- |
| 2.26 | 7.29 | Se p → Ti d 64%, Ti d → Ti d 12% and Se p → Se p 11% |
| 5.88 | 8.48 | Se p → Ti d 29%, Se p → Se p 21% and Se p → Si p 9% |

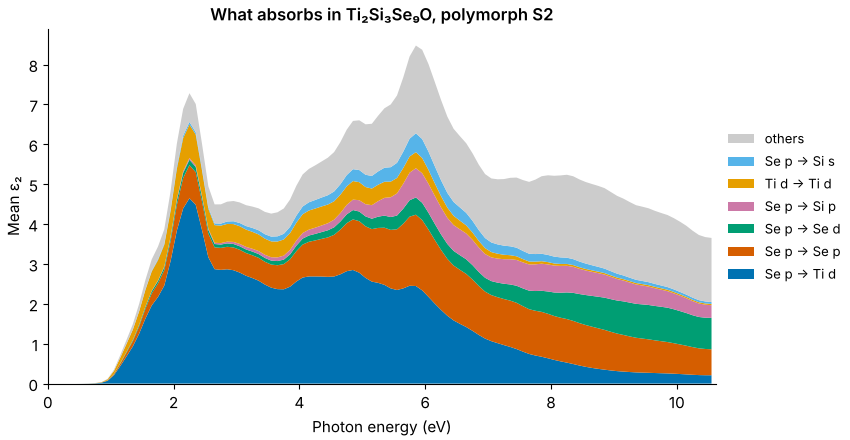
The mean ε₂, moved up by 0.40 eV to HSE06's gap, smoothed by 0.1 eV and split by the shells on which its transitions start and end. The shares are those at the coarser mesh's points, by the states' weights in the atoms' spheres.

#### Energy loss and films

A fast electron loses energy in proportion to −Im(1/ε), which peaks at a plasmon, where ε₁ passes through zero. A peak at which ε₁ stays far from zero comes from transitions between bands, and the main plasmon can lie above the range shown. Local fields, which are left out, move such peaks, and transitions above 30 eV count here only by their static part. The curve is highest near the end of its range, and isn't reliable there, since local fields can damp such a rise strongly and the calculated bands are running out.

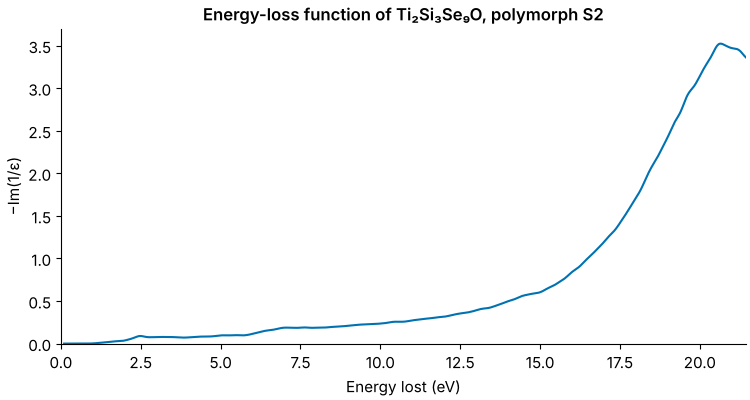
The loss function of the mean permittivity, as fast electrons would see it at small angles, moved up by 0.40 eV to HSE06's gap, smoothed by 0.1 eV.

A free-standing film of thickness d passes the share |(1 − r²) e^(iδ) / (1 − r² e^(2iδ))|² of the light, with r = (√ε − 1)/(√ε + 1) and δ = 2π √ε d/λ. The table gives it in %, for the mean permittivity.

| Wavelength (nm) | 50 nm | 200 nm | 1000 nm |
| --- | --- | --- | --- |
| 193 | 0.4 | 0.0 | 0.0 |
| 248 | 2.5 | 0.0 | 0.0 |
| 355 | 15.9 | 0.2 | 0.0 |
| 405 | 15.9 | 0.3 | 0.0 |
| 486 | 19.2 | 0.7 | 0.0 |
| 589 | 14.2 | 0.6 | 0.0 |
| 656 | 21.5 | 6.9 | 0.0 |
| 1064 | 38.6 | 40.3 | 13.1 |
| 1550 | 62.8 | 57.1 | 79.4 |
| 2500 | 82.0 | 37.4 | 42.7 |

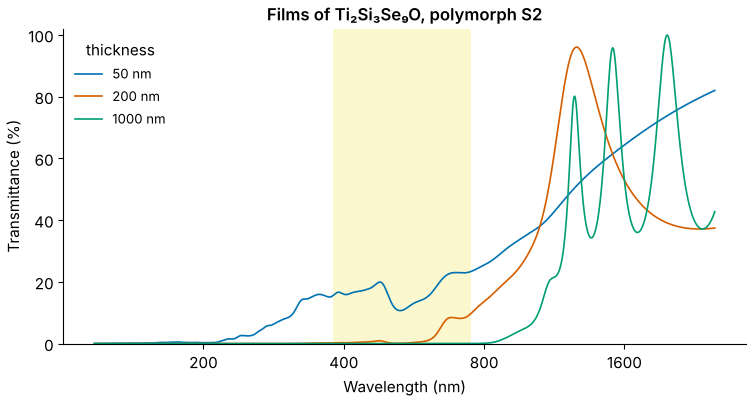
The transmittance of free-standing films of fine grains, with their interference fringes, moved up by 0.40 eV to HSE06's gap. Yellow marks the visible range.

#### Refractive index

Under the gap the principal indices are the roots of the tensor's eigenvalues, and the birefringence is the greatest less the least. The lattice's part, which lowers the index in the infrared, is left out.

| Wavelength (nm) | Least | Middle | Greatest | Mean | Birefringence |
| --- | --- | --- | --- | --- | --- |
| 2500 | 2.688 | 2.900 | 3.203 | 2.930 | 0.515 |
| 5000 | 2.673 | 2.873 | 3.162 | 2.903 | 0.489 |

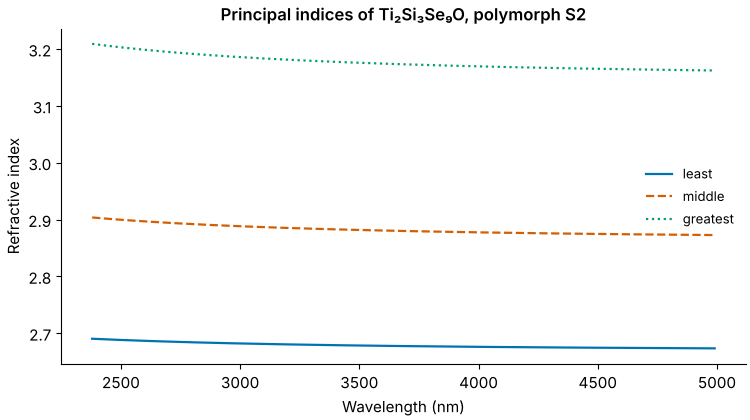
The three principal refractive indices where the crystal doesn't absorb by direct transitions, moved up by 0.40 eV to HSE06's gap. The lattice's part is left out.

#### Excitons

The band structure's run gave the edges' curvatures along x, y and z, as inverse masses in units of the free electron's: 2.016, 0.031, 0.000 for holes and 3.234, 0.031, 0.031 for electrons. Their means are 0.682 and 1.099, so the reduced mass is μ = 1/(0.682 + 1.099) = 0.561. With the electronic permittivity ε = 8.41, the hydrogen model binds an exciton by 13.606 eV × μ/ε² = 108 meV, at a radius of 0.529 Å × ε/μ = 7.9 Å. That radius is under 8 Å, the least at which the model is trusted here, so the number only says that the exciton is tightly bound.

#### As a solar absorber

A film of thickness d with a mirror behind it absorbs the share 1 − exp(−2αd) of each energy in the standard spectrum AM1.5G (ASTM G173, 1000 W/m²), which gives its short-circuit current J. Its dark current is taken as the emission of a perfect absorber with its gap of 0.6211 eV, without spin–orbit coupling, at 300 K: J₀ = 2πq (kT)³ (x² + 2x + 2) exp(−x)/(h³c²) = 6.32e-06 mA/cm², with q the electron's charge and x the gap over kT. So a weak edge lowers the current, and isn't allowed to raise the open-circuit voltage, V = kT ln(J/J₀ + 1)/q. The efficiency is the greatest power on the diode's curve, J × V × the fill factor, over the sunlight's. All the sunlight above the gap would give 61.5 mA/cm² and 19.9%, which is Shockley and Queisser's limit. Defects, reflection and transport are left out.

| Thickness (nm) | J (mA/cm²) | Share of the light above the gap (%) | V (V) | Fill factor | Efficiency (%) |
| --- | --- | --- | --- | --- | --- |
| 50 | 25.40 | 41 | 0.393 | 0.767 | 7.7 |
| 100 | 32.64 | 53 | 0.400 | 0.770 | 10.0 |
| 200 | 38.53 | 63 | 0.404 | 0.772 | 12.0 |
| 500 | 43.99 | 72 | 0.407 | 0.773 | 13.8 |
| 1000 | 46.62 | 76 | 0.409 | 0.774 | 14.7 |
| 2000 | 48.64 | 79 | 0.410 | 0.774 | 15.4 |
| 5000 | 51.40 | 84 | 0.411 | 0.775 | 16.4 |

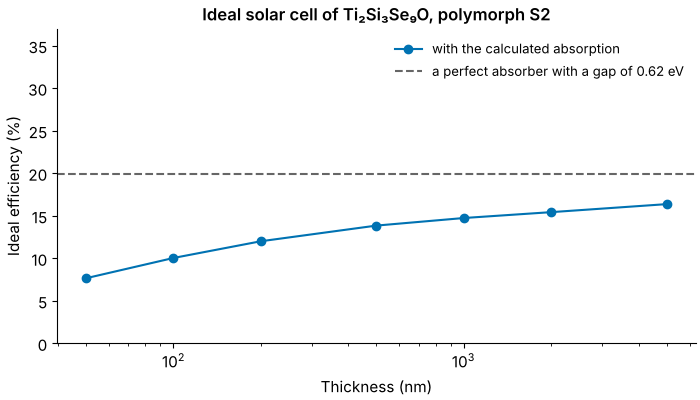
An ideal solar cell's efficiency against the film's thickness, with two passes of the light and a perfect absorber's dark current.

#### Error bars

Each value was found again from the coarser mesh's spectrum, and with the gap raised by its own error bar. Its error bar is the root of the sum of the two changes' squares. That covers the sampling of the Brillouin zone alone. The last column has each value with r²SCAN+rVV10's own gap, and so shows how much it hangs on the functional. Neither covers excitons, local fields or the lattice's motion.

|  | Finer mesh | Coarser mesh | Gap raised by its error bar | ± | With no shift |
| --- | --- | --- | --- | --- | --- |
| Mean electronic permittivity after the shift | 8.415 | 8.315 | 8.363 | 0.112 | 9.401 |
| Least principal permittivity | 7.121 | 7.138 | 7.088 | 0.037 | 7.738 |
| Greatest principal permittivity | 9.919 | 9.576 | 9.848 | 0.350 | 11.323 |
| Mean index at 2500 nm | 2.9302 | 2.9135 | 2.9201 | 0.0195 | – |
| Birefringence at 2500 nm without local fields | 0.5148 | 0.4526 | 0.5083 | 0.0626 | – |
| Energy at which absorption first reaches 1 per µm (eV) | 1.121 | 1.145 | 1.144 | 0.033 | 0.768 |
| Absorption 0.5 eV above the least direct gap (1/µm) | 1.00 | 0.89 | 1.03 | 0.12 | 0.63 |
| Absorption 1 eV above the least direct gap (1/µm) | 7.65 | 8.31 | 7.78 | 0.67 | 5.65 |
| Ideal solar efficiency of a 500 nm film (%) | 13.85 | 13.56 | 14.48 | 0.69 | – |
| Ideal solar efficiency of a 2 µm film (%) | 15.43 | 15.51 | 16.10 | 0.68 | – |
| Solar limit of a perfect absorber with the same gap (%) | 19.85 | 19.85 | 21.03 | 1.18 | – |
| Reflectance at 589 nm (%) | 32.64 | 31.49 | 32.64 | 1.15 | 27.40 |

The error bar of HSE06's gaps is the 0.0252 eV between its two meshes, and covers the mesh alone.

#### Limits

The shift rests on HSE06. Another hybrid can give another gap, which the error bars don't cover.

The exciton's radius is too small for the hydrogen model, so its binding is only a rough size.

Local fields differ between the axes, so they can change the birefringence by far more than its error bar here. A self-consistent response to a field includes them, and this spectrum doesn't.

Gaussians at a few k-points give the absorption just above the edge as separate bumps, and what they spill under the least direct gap is cut from ε₂ but kept in ε₁. So the onset and any thin film's efficiency are rough.



## Carrier masses of Ti2Si3Se9O (S2)

The bands are VASP's, in r²SCAN, with a Hubbard U where the polymorph has one.

The values are those of state S2, which stands for the polymorph.

### The bands

The cell, in Å, is the one relaxed in r²SCAN+rVV10, with 45 atoms. Tensors below are in its Cartesian frame, directions in square brackets are the nearest short multiples of its vectors, within 8°, and k-points are fractions of its reciprocal vectors.

```
    3.5691    -0.0004    -0.0010
    0.0176    14.3756     0.0000
    0.0473     4.0916    21.0311
```

The density was found in r²SCAN without spin–orbit coupling, in VASP, with plane waves to 500 eV on a 7×2×2 mesh. rVV10, which serves the forces, is left out.

VASP printed these iterations, with the energy, its change and the residuals:

```
       N       E                     dE             d eps       ncg     rms          rms(c)
DAV:   1    -0.621015517616E+03   -0.62102E+03   -0.10197E+01  9944   0.207E+01    0.830E+00
DAV:   2    -0.620925128844E+03    0.90389E-01   -0.60891E+00 10392   0.227E+01    0.112E+01
DAV:   3    -0.619600334193E+03    0.13248E+01   -0.90731E+00  9568   0.208E+01    0.420E+00
DAV:   4    -0.619538633186E+03    0.61701E-01   -0.77418E-01 10856   0.579E+00    0.288E+00
DAV:   5    -0.619457250588E+03    0.81383E-01   -0.20184E-01 10888   0.355E+00    0.771E-01
DAV:   6    -0.619461616145E+03   -0.43656E-02   -0.12307E-01 10440   0.184E+00    0.527E-01
DAV:   7    -0.619459296650E+03    0.23195E-02   -0.34341E-02 10440   0.110E+00    0.286E-01
DAV:   8    -0.619457916330E+03    0.13803E-02   -0.65834E-03 10864   0.493E-01    0.132E-01
DAV:   9    -0.619457870180E+03    0.46150E-04   -0.33424E-03 10912   0.336E-01    0.808E-02
DAV:  10    -0.619457848427E+03    0.21752E-04   -0.62153E-04  8488   0.180E-01    0.467E-02
DAV:  11    -0.619457817028E+03    0.31399E-04   -0.57253E-05  4992   0.934E-02    0.202E-02
DAV:  12    -0.619457819239E+03   -0.22105E-05   -0.72737E-05  4992   0.867E-02
   1 F= -.61945782E+03 E0= -.61945782E+03  d E =-.430658E-08
```

Transport needs the bands' slopes within a few kT of each edge, which a uniform mesh smooths over where a valley is narrow. So the levels were found on a 12×4×2 mesh, and its spacing was then halved, up to three times, wherever a band bends sharply near an edge. That gave 96 distinct k-points, 52 of them on the uniform mesh. 16 valence and 12 conduction bands come within 1.2 eV of the edges, and BoltzTraP2 fitted each by a Fourier series that reaches 104 Å in real space. The density, the levels and the fit took 7246 s on 16 CPUs (Intel Xeon).

These are the levels in eV that VASP returned at those k-points, beginning with the nearest to either edge. V1 is the highest valence level and C1 the lowest conduction level.

| k | V3 | V2 | V1 | C1 | C2 | C3 |
| --- | --- | --- | --- | --- | --- | --- |
| (0, 0, 0) | 2.9963 | 3.2558 | 3.3204 | 3.5405 | 3.8391 | 3.8881 |
| (0, 0, 0.5) | 2.9964 | 3.2557 | 3.3203 | 3.5417 | 3.8339 | 3.8944 |
| (0, 0, 0.25) | 2.9964 | 3.2557 | 3.3203 | 3.5411 | 3.8364 | 3.8913 |
| (0, 0.125, 0) | 2.9978 | 3.2562 | 3.3201 | 3.5409 | 3.8388 | 3.8888 |
| (0, 0.125, 0.25) | 2.9979 | 3.2561 | 3.3201 | 3.5416 | 3.8361 | 3.8915 |
| (0, 0.125, 0.5) | 2.9979 | 3.2561 | 3.3201 | 3.5421 | 3.8336 | 3.8947 |
| (0, 0.125, −0.25) | 2.9979 | 3.2561 | 3.3200 | 3.5414 | 3.8360 | 3.8922 |
| (0, 0.25, 0.5) | 3.0014 | 3.2571 | 3.3195 | 3.5432 | 3.8329 | 3.8954 |
| (0, 0.25, 0) | 3.0014 | 3.2572 | 3.3194 | 3.5418 | 3.8381 | 3.8905 |
| (0, 0.25, 0.25) | 3.0013 | 3.2572 | 3.3194 | 3.5427 | 3.8355 | 3.8924 |
| (0, 0.25, −0.25) | 3.0014 | 3.2571 | 3.3194 | 3.5423 | 3.8353 | 3.8937 |
| (0, 0.375, 0.5) | 3.0047 | 3.2582 | 3.3188 | 3.5443 | 3.8323 | 3.8959 |
| (0, 0.375, −0.25) | 3.0047 | 3.2581 | 3.3188 | 3.5434 | 3.8348 | 3.8946 |
| (0, 0.375, 0) | 3.0047 | 3.2582 | 3.3187 | 3.5427 | 3.8375 | 3.8921 |
| (0, 0.375, 0.25) | 3.0047 | 3.2582 | 3.3187 | 3.5436 | 3.8349 | 3.8937 |
| (0, 0.5, 0) | 3.0061 | 3.2586 | 3.3185 | 3.5431 | 3.8373 | 3.8928 |
| (0, 0.5, 0.5) | 3.0060 | 3.2586 | 3.3185 | 3.5447 | 3.8321 | 3.8961 |
| (0, 0.5, 0.25) | 3.0060 | 3.2586 | 3.3185 | 3.5440 | 3.8346 | 3.8946 |
| (0.042, 0, 0.5) | 2.9403 | 3.2153 | 3.2817 | 3.6042 | 3.8764 | 3.9245 |
| (0.042, 0, 0.25) | 2.9403 | 3.2157 | 3.2812 | 3.6036 | 3.8794 | 3.9209 |
| (0.042, 0, −0.25) | 2.9403 | 3.2157 | 3.2811 | 3.6036 | 3.8793 | 3.9209 |
| (0.042, 0.125, 0.5) | 2.9416 | 3.2164 | 3.2811 | 3.6045 | 3.8763 | 3.9248 |
| (0.042, 0.125, −0.25) | 2.9417 | 3.2164 | 3.2811 | 3.6037 | 3.8792 | 3.9215 |
| (0.042, −0.125, 0.25) | 2.9417 | 3.2163 | 3.2811 | 3.6037 | 3.8793 | 3.9215 |
| (0.042, −0.125, 0.5) | 2.9417 | 3.2164 | 3.2811 | 3.6045 | 3.8762 | 3.9249 |
| (0.042, 0, 0) | 2.9403 | 3.2161 | 3.2806 | 3.6030 | 3.8829 | 3.9169 |
| (0.042, 0.125, 0) | 2.9416 | 3.2169 | 3.2804 | 3.6032 | 3.8829 | 3.9174 |
| (0.042, 0.125, 0.25) | 2.9415 | 3.2169 | 3.2804 | 3.6040 | 3.8794 | 3.9212 |
| (0.042, −0.125, 0) | 2.9416 | 3.2168 | 3.2804 | 3.6032 | 3.8829 | 3.9174 |
| (0.042, −0.125, −0.25) | 2.9416 | 3.2169 | 3.2804 | 3.6040 | 3.8793 | 3.9213 |
| (0.042, −0.25, 0.25) | 2.9446 | 3.2186 | 3.2801 | 3.6043 | 3.8791 | 3.9227 |
| (0.042, 0.25, −0.25) | 2.9446 | 3.2187 | 3.2800 | 3.6043 | 3.8791 | 3.9227 |
| (0.042, −0.25, 0) | 2.9445 | 3.2188 | 3.2798 | 3.6037 | 3.8828 | 3.9187 |
| (0.042, 0.25, 0) | 2.9445 | 3.2189 | 3.2797 | 3.6037 | 3.8828 | 3.9186 |
| (0.042, 0.25, 0.5) | 2.9446 | 3.2190 | 3.2797 | 3.6052 | 3.8761 | 3.9258 |
| (0.042, −0.25, 0.5) | 2.9446 | 3.2189 | 3.2797 | 3.6052 | 3.8761 | 3.9258 |
| (0.042, 0.25, 0.25) | 2.9445 | 3.2192 | 3.2793 | 3.6047 | 3.8792 | 3.9223 |
| (0.042, −0.25, −0.25) | 2.9445 | 3.2191 | 3.2793 | 3.6047 | 3.8792 | 3.9223 |
| (0.042, −0.375, 0) | 2.9473 | 3.2210 | 3.2788 | 3.6043 | 3.8827 | 3.9199 |
| (0.042, 0.375, 0) | 2.9473 | 3.2211 | 3.2787 | 3.6043 | 3.8827 | 3.9199 |
| (0.042, 0.375, −0.25) | 2.9473 | 3.2211 | 3.2787 | 3.6050 | 3.8790 | 3.9237 |
| (0.042, −0.375, 0.25) | 2.9474 | 3.2211 | 3.2787 | 3.6050 | 3.8790 | 3.9237 |
| (0.042, 0.375, 0.25) | 2.9472 | 3.2213 | 3.2784 | 3.6053 | 3.8791 | 3.9235 |
| (0.042, 0.375, 0.5) | 2.9473 | 3.2214 | 3.2784 | 3.6060 | 3.8759 | 3.9267 |
| (0.042, −0.375, 0.5) | 2.9473 | 3.2213 | 3.2784 | 3.6060 | 3.8759 | 3.9267 |
| (0.042, −0.375, −0.25) | 2.9472 | 3.2212 | 3.2784 | 3.6053 | 3.8791 | 3.9235 |
| (0.042, 0.5, 0) | 2.9484 | 3.2220 | 3.2783 | 3.6045 | 3.8827 | 3.9204 |
| (0.042, 0.5, 0.25) | 2.9484 | 3.2221 | 3.2781 | 3.6054 | 3.8790 | 3.9240 |
| (0.042, 0.5, −0.25) | 2.9484 | 3.2221 | 3.2781 | 3.6054 | 3.8790 | 3.9240 |
| (0.042, 0.5, 0.5) | 2.9484 | 3.2223 | 3.2778 | 3.6063 | 3.8759 | 3.9270 |
| (0.083, 0, 0.5) | 2.7988 | 3.1115 | 3.1857 | 3.7399 | 3.8945 | 4.0220 |
| (0.083, 0, 0) | 2.7992 | 3.1153 | 3.1813 | 3.7387 | 3.8950 | 4.0230 |
| (0.083, −0.25, 0) | 2.8006 | 3.1199 | 3.1811 | 3.7383 | 3.8964 | 4.0220 |
| (0.083, 0.25, 0.5) | 2.8021 | 3.1203 | 3.1810 | 3.7399 | 3.8961 | 4.0209 |
| (0.083, 0.25, 0) | 2.8005 | 3.1201 | 3.1809 | 3.7383 | 3.8964 | 4.0220 |
| (0.083, −0.25, 0.5) | 2.8023 | 3.1202 | 3.1809 | 3.7400 | 3.8961 | 4.0210 |
| (0.083, 0.5, 0) | 2.8012 | 3.1260 | 3.1791 | 3.7380 | 3.8977 | 4.0211 |
| (0.083, 0.5, 0.5) | 2.8048 | 3.1287 | 3.1762 | 3.7400 | 3.8976 | 4.0200 |
| (0.25, 0, 0) | 2.4446 | 2.6332 | 2.7360 | 3.7103 | 4.0218 | 4.0534 |
| (0.25, 0.25, 0.5) | 2.4454 | 2.6325 | 2.7552 | 3.7104 | 4.0192 | 4.0575 |
| (0.25, −0.25, 0.5) | 2.4456 | 2.6323 | 2.7552 | 3.7104 | 4.0193 | 4.0575 |
| (0.25, 0, 0.5) | 2.4518 | 2.6341 | 2.7351 | 3.7105 | 4.0207 | 4.0519 |
| (0.25, 0.5, 0) | 2.4418 | 2.6301 | 2.7709 | 3.7105 | 4.0129 | 4.0686 |
| (0.25, 0.25, 0) | 2.4428 | 2.6305 | 2.7538 | 3.7106 | 4.0176 | 4.0610 |
| (0.25, −0.25, 0) | 2.4428 | 2.6304 | 2.7537 | 3.7106 | 4.0176 | 4.0610 |
| (0.25, 0.5, 0.5) | 2.4368 | 2.6299 | 2.7751 | 3.7107 | 4.0176 | 4.0622 |
| (0.5, 0, 0.5) | 2.3493 | 2.5354 | 2.6933 | 3.7188 | 3.9626 | 3.9696 |
| (0.5, 0, 0) | 2.3473 | 2.5246 | 2.7022 | 3.7189 | 3.9637 | 3.9685 |
| (0.5, 0.25, 0.5) | 2.3491 | 2.5278 | 2.7185 | 3.7346 | 3.9541 | 3.9637 |
| (0.5, 0.25, 0) | 2.3473 | 2.5205 | 2.7282 | 3.7348 | 3.9544 | 3.9625 |
| (0.417, 0, 0.5) | 2.3435 | 2.5114 | 2.6361 | 3.7465 | 3.9489 | 3.9656 |
| (0.417, 0, 0) | 2.3473 | 2.5063 | 2.6422 | 3.7467 | 3.9485 | 3.9659 |
| (0.5, 0.5, 0.5) | 2.3499 | 2.5246 | 2.7422 | 3.7502 | 3.9424 | 3.9611 |
| (0.333, 0.5, 0) | 2.3838 | 2.5524 | 2.6181 | 3.7503 | 3.9552 | 3.9786 |
| (0.333, −0.25, 0) | 2.3770 | 2.5535 | 2.5944 | 3.7504 | 3.9479 | 3.9827 |
| (0.5, 0.5, 0) | 2.3482 | 2.5199 | 2.7523 | 3.7504 | 3.9406 | 3.9608 |
| (0.333, 0.25, 0) | 2.3770 | 2.5534 | 2.5950 | 3.7505 | 3.9478 | 3.9827 |
| (0.333, 0, 0) | 2.3723 | 2.5544 | 2.5718 | 3.7506 | 3.9405 | 3.9874 |
| (0.333, 0.5, 0.5) | 2.3811 | 2.5520 | 2.6150 | 3.7506 | 3.9555 | 3.9788 |
| (0.333, 0.25, 0.5) | 2.3737 | 2.5536 | 2.5923 | 3.7507 | 3.9484 | 3.9826 |
| (0.333, −0.25, 0.5) | 2.3735 | 2.5537 | 2.5916 | 3.7507 | 3.9485 | 3.9826 |
| (0.333, 0, 0.5) | 2.3642 | 2.5538 | 2.5705 | 3.7510 | 3.9402 | 3.9871 |
| (0.417, −0.25, 0.5) | 2.3503 | 2.5095 | 2.6592 | 3.7526 | 3.9490 | 3.9565 |
| (0.417, 0.25, 0.5) | 2.3505 | 2.5100 | 2.6594 | 3.7527 | 3.9493 | 3.9563 |
| (0.417, 0.25, 0) | 2.3533 | 2.5040 | 2.6669 | 3.7528 | 3.9483 | 3.9567 |
| (0.417, −0.25, 0) | 2.3532 | 2.5036 | 2.6667 | 3.7528 | 3.9482 | 3.9567 |
| (0.167, 0.5, 0) | 2.6666 | 2.8413 | 2.9634 | 3.7539 | 3.9854 | 4.1095 |
| (0.167, 0.5, 0.5) | 2.6704 | 2.8446 | 2.9626 | 3.7540 | 3.9858 | 4.1119 |
| (0.167, 0.25, 0.5) | 2.6605 | 2.8389 | 2.9576 | 3.7555 | 3.9866 | 4.1134 |
| (0.167, −0.25, 0.5) | 2.6610 | 2.8391 | 2.9574 | 3.7555 | 3.9866 | 4.1134 |
| (0.167, 0.25, 0) | 2.6566 | 2.8394 | 2.9552 | 3.7556 | 3.9860 | 4.1133 |
| (0.167, −0.25, 0) | 2.6570 | 2.8396 | 2.9551 | 3.7556 | 3.9860 | 4.1133 |
| (0.167, 0, 0.5) | 2.6502 | 2.8330 | 2.9527 | 3.7568 | 3.9876 | 4.1153 |
| (0.167, 0, 0) | 2.6470 | 2.8378 | 2.9480 | 3.7575 | 3.9867 | 4.1166 |
| (0.417, 0.5, 0) | 2.3589 | 2.5045 | 2.6901 | 3.7587 | 3.9429 | 3.9524 |
| (0.417, 0.5, 0.5) | 2.3568 | 2.5115 | 2.6807 | 3.7588 | 3.9456 | 3.9511 |

BoltzTraP2 returned 3.3204 eV for the valence band's top and 3.5405 eV for the conduction band's bottom. Their difference is a gap of 0.220 eV, against 0.221 eV in the run that relaxed the cell, which had rVV10 and other settings. A semilocal gap is too narrow, and a hybrid functional widens it by mixing in exact exchange. In separate runs in our DFT code, the dielectric-dependent hybrid of r²SCAN made this state's gap 0.581 eV wider than r²SCAN did, so for transport the two sides were moved that much further apart. That matters only for carriers that heat excites across it, and leaves the masses as they are.

A series can swing between its points, so 20 further k-points beside the edges were calculated and kept out of the fit:

| k | V1 calculated | V1 fitted | C1 calculated | C1 fitted |
| --- | --- | --- | --- | --- |
| (−0.006, −0.011, 0.014) | 3.3195 | 3.3196 | 3.5419 | 3.5418 |
| (−0.004, 0.028, −0.079) | 3.3199 | 3.3199 | 3.5414 | 3.5412 |
| (0.016, −0.071, −0.048) | 3.3142 | 3.3142 | 3.5506 | 3.5499 |
| (0.029, 0.057, −0.205) | 3.3002 | 3.3002 | 3.5736 | 3.5726 |
| (−0.006, −0.011, −0.485) | 3.3195 | 3.3195 | 3.5431 | 3.5430 |
| (−0.004, 0.028, 0.421) | 3.3199 | 3.3198 | 3.5424 | 3.5423 |
| (0.016, −0.071, 0.452) | 3.3143 | 3.3143 | 3.5516 | 3.5510 |
| (0.029, 0.057, 0.296) | 3.3002 | 3.3002 | 3.5740 | 3.5731 |
| (−0.006, 0.239, 0.014) | 3.3186 | 3.3186 | 3.5431 | 3.5430 |
| (−0.004, 0.278, −0.079) | 3.3188 | 3.3188 | 3.5428 | 3.5427 |
| (0.016, 0.179, −0.048) | 3.3138 | 3.3138 | 3.5510 | 3.5504 |
| (0.029, 0.307, −0.205) | 3.2988 | 3.2988 | 3.5748 | 3.5739 |
| (−0.006, 0.239, −0.485) | 3.3187 | 3.3187 | 3.5444 | 3.5443 |
| (−0.004, 0.278, 0.421) | 3.3188 | 3.3188 | 3.5442 | 3.5441 |
| (0.016, 0.179, 0.452) | 3.3138 | 3.3138 | 3.5524 | 3.5517 |
| (0.029, 0.307, 0.296) | 3.2985 | 3.2985 | 3.5756 | 3.5747 |
| (−0.006, 0.489, 0.014) | 3.3176 | 3.3177 | 3.5445 | 3.5443 |
| (−0.004, −0.472, −0.079) | 3.3180 | 3.3180 | 3.5439 | 3.5438 |
| (0.016, 0.429, −0.048) | 3.3125 | 3.3125 | 3.5527 | 3.5521 |
| (0.029, −0.443, −0.205) | 3.2979 | 3.2980 | 3.5758 | 3.5748 |

Over all the bands, weighted by how near each level is to its edge, the root mean square miss is 0.5 meV. The series doesn't overshoot the calculated edges.

### Valleys and band edges

A valley is a minimum of a band's distance from the gap. Minima with a barrier of under 15 meV between them count as one valley, which is placed at a point of symmetry if it holds one, and its depth is that of its lowest point. These lie within 0.3 eV of their edge. Copies are those that symmetry makes, less any that are joined in that way, and more copies or bands hold more carriers at the same energy.

| Carriers | k | Depth (eV) | Copies | Bands |
| --- | --- | --- | --- | --- |
| holes | (0, 0, 0) | 0.000 | 1 | 1 |
| holes | (0, 0.5, 0) | 0.062 | 1 | 1 |
| electrons | (0, 0, 0) | 0.000 | 1 | 1 |
| electrons | (0.232, −0.444, 0.25) | 0.167 | 2 | 1 |
| electrons | (0.5, 0, 0.5) | 0.178 | 1 | 1 |
| electrons | (0, 0.5, 0.5) | 0.292 | 1 | 1 |

The highest valence band is 0.75 eV wide among the calculated points, and the lowest conduction band 0.22 eV.

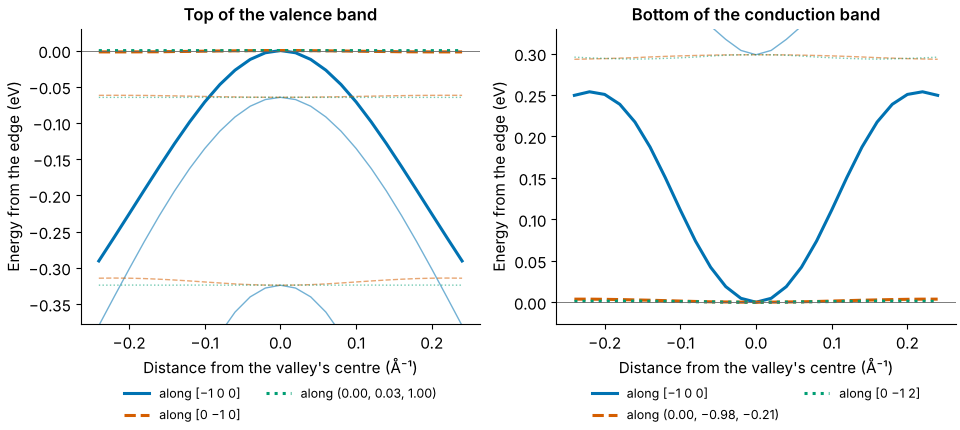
The interpolated bands of Ti2Si3Se9O (S2) near each edge, in r²SCAN, along the three principal axes of that side's conductivity. Thick lines are the band at the edge, and thin ones any of the next three that come into view. The two panels have their own scales.

The band at the holes' edge, in eV from that edge, through k = (0, 0, 0):

| Distance (Å⁻¹) | Along [−1 0 0] | Along [0 −1 0] | Along (0.00, 0.03, 1.00) |
| --- | --- | --- | --- |
| −0.24 | −0.2906 | −0.0019 | −0.0001 |
| −0.22 | −0.2584 | −0.0019 | −0.0001 |
| −0.20 | −0.2257 | −0.0019 | −0.0001 |
| −0.18 | −0.1928 | −0.0018 | −0.0001 |
| −0.16 | −0.1603 | −0.0017 | −0.0001 |
| −0.14 | −0.1286 | −0.0014 | −0.0001 |
| −0.12 | −0.0986 | −0.0012 | −0.0001 |
| −0.10 | −0.0710 | −0.0009 | −0.0001 |
| −0.08 | −0.0469 | −0.0006 | −0.0001 |
| −0.06 | −0.0271 | −0.0004 | −0.0001 |
| −0.04 | −0.0123 | −0.0002 | −0.0001 |
| −0.02 | −0.0031 | 0.0000 | 0.0000 |
| 0.00 | 0.0000 | 0.0000 | 0.0000 |
| 0.02 | −0.0031 | 0.0000 | 0.0000 |
| 0.04 | −0.0123 | −0.0002 | −0.0001 |
| 0.06 | −0.0271 | −0.0004 | −0.0001 |
| 0.08 | −0.0469 | −0.0006 | −0.0001 |
| 0.10 | −0.0710 | −0.0009 | −0.0001 |
| 0.12 | −0.0986 | −0.0012 | −0.0001 |
| 0.14 | −0.1286 | −0.0014 | −0.0001 |
| 0.16 | −0.1603 | −0.0017 | −0.0001 |
| 0.18 | −0.1928 | −0.0018 | −0.0001 |
| 0.20 | −0.2257 | −0.0019 | −0.0001 |
| 0.22 | −0.2584 | −0.0019 | −0.0001 |
| 0.24 | −0.2906 | −0.0019 | −0.0001 |

Its rise is its mean move away from the gap at ±0.04 Å⁻¹, and a parabola has m/mₑ = 3.81 eV Å² × k² over that rise. These masses are the fitted series' at this one point, and the next section's average over all the warm carriers.

| Along | Rise (meV) | Mass (mₑ) |
| --- | --- | --- |
| [−1 0 0] | 12.30 | 0.50 |
| [0 −1 0] | 0.20 | flat |
| (0.00, 0.03, 1.00) | 0.10 | flat |

The band at the electrons' edge, in eV from that edge, through k = (0, 0, 0):

| Distance (Å⁻¹) | Along [−1 0 0] | Along (0.00, −0.98, −0.21) | Along [0 −1 2] |
| --- | --- | --- | --- |
| −0.24 | 0.2496 | 0.0037 | 0.0010 |
| −0.22 | 0.2539 | 0.0037 | 0.0011 |
| −0.20 | 0.2507 | 0.0035 | 0.0012 |
| −0.18 | 0.2388 | 0.0032 | 0.0013 |
| −0.16 | 0.2174 | 0.0028 | 0.0013 |
| −0.14 | 0.1872 | 0.0024 | 0.0012 |
| −0.12 | 0.1505 | 0.0019 | 0.0010 |
| −0.10 | 0.1112 | 0.0014 | 0.0008 |
| −0.08 | 0.0738 | 0.0009 | 0.0006 |
| −0.06 | 0.0422 | 0.0005 | 0.0004 |
| −0.04 | 0.0188 | 0.0003 | 0.0001 |
| −0.02 | 0.0047 | 0.0001 | 0.0000 |
| 0.00 | 0.0000 | 0.0000 | 0.0000 |
| 0.02 | 0.0047 | 0.0001 | 0.0000 |
| 0.04 | 0.0188 | 0.0003 | 0.0001 |
| 0.06 | 0.0422 | 0.0005 | 0.0004 |
| 0.08 | 0.0738 | 0.0009 | 0.0006 |
| 0.10 | 0.1112 | 0.0014 | 0.0008 |
| 0.12 | 0.1505 | 0.0019 | 0.0010 |
| 0.14 | 0.1872 | 0.0024 | 0.0012 |
| 0.16 | 0.2174 | 0.0028 | 0.0013 |
| 0.18 | 0.2388 | 0.0032 | 0.0013 |
| 0.20 | 0.2507 | 0.0035 | 0.0012 |
| 0.22 | 0.2539 | 0.0037 | 0.0011 |
| 0.24 | 0.2496 | 0.0037 | 0.0010 |

Its rises and masses are found in the same way. A rise that is smaller than the fit's miss gives only a rough mass.

| Along | Rise (meV) | Mass (mₑ) |
| --- | --- | --- |
| [−1 0 0] | 18.80 | 0.32 |
| (0.00, −0.98, −0.21) | 0.30 | 20 |
| [0 −1 2] | 0.10 | flat |

### Effective masses

The mass that counts for conduction averages over every valley and band that the carriers occupy. With one time τ between collisions, σ = ne²τ/m, so the calculated σ/τ and n give the tensor 1/m without any knowledge of τ.

For holes at 300 K, BoltzTraP2 returned these densities and conductivities, with σ/τ in 10¹⁶ S/(m s):

| Fermi level into the band (eV) | Holes per cm³ | xx | xy | xz | yy | yz | zz |
| --- | --- | --- | --- | --- | --- | --- | --- |
| −0.240 | 1.08×10¹⁶ | 0.0560 | 0.0000 | 0.0000 | 0.0000 | 0.0000 | 0.0000 |
| −0.220 | 2.34×10¹⁶ | 0.1215 | 0.0000 | 0.0000 | 0.0001 | 0.0000 | 0.0000 |
| −0.200 | 5.07×10¹⁶ | 0.2633 | 0.0000 | −0.0001 | 0.0001 | 0.0000 | 0.0000 |
| −0.180 | 1.10×10¹⁷ | 0.5705 | −0.0001 | −0.0002 | 0.0003 | 0.0000 | 0.0000 |
| −0.160 | 2.38×10¹⁷ | 1.2357 | −0.0001 | −0.0003 | 0.0006 | 0.0000 | 0.0000 |
| −0.140 | 5.15×10¹⁷ | 2.6744 | −0.0003 | −0.0007 | 0.0013 | 0.0000 | 0.0001 |
| −0.120 | 1.11×10¹⁸ | 5.7777 | −0.0006 | −0.0015 | 0.0028 | −0.0001 | 0.0002 |
| −0.100 | 2.39×10¹⁸ | 12.4331 | −0.0012 | −0.0033 | 0.0060 | −0.0002 | 0.0005 |
| −0.080 | 5.11×10¹⁸ | 26.5359 | −0.0026 | −0.0071 | 0.0127 | −0.0004 | 0.0010 |
| −0.060 | 1.08×10¹⁹ | 55.6818 | −0.0056 | −0.0149 | 0.0265 | −0.0008 | 0.0021 |
| −0.040 | 2.19×10¹⁹ | 113.0260 | −0.0113 | −0.0303 | 0.0533 | −0.0018 | 0.0043 |
| −0.020 | 4.22×10¹⁹ | 216.3510 | −0.0217 | −0.0580 | 0.1012 | −0.0036 | 0.0088 |
| 0.000 | 7.48×10¹⁹ | 379.3180 | −0.0381 | −0.1017 | 0.1784 | −0.0070 | 0.0171 |

Between those rows, the 1.0×10¹⁷ holes per cm³ of a net doping of 10¹⁷ have this σ/τ, in the same unit:

```
    0.5196    -0.0001    -0.0001
   -0.0001     0.0002     0.0000
   -0.0001     0.0000     0.0000
```

Dividing by ne²/mₑ = 0.2818, also in that unit, gives 1/m in 1/mₑ:

```
    1.844     0.000     0.000
    0.000     0.001     0.000
    0.000     0.000     0.000
```

Its principal masses are 0.54 along [1 0 0], over 30 along [0 1 0] and over 30 along (0.00, 0.03, 1.00). The conductivity mass of grains side by side is their harmonic mean, 1.63 mₑ. The Fermi level lies 0.182 eV from the edge, inside the gap, where one parabolic band of free electrons would hold 2.16×10¹⁶ per cm³. The density-of-states mass is therefore (1.00×10¹⁷/2.16×10¹⁶)^(2/3) = 2.78 mₑ.

With four different tenths of the k-points left out of the fit, though never the two at the edges, the conductivity mass is 1.626, 1.626, 1.628 and 1.627. Its largest change, 0.0019 mₑ, is taken as the error from the sampling.

For electrons at 300 K, BoltzTraP2 returned these densities and conductivities, with σ/τ in 10¹⁶ S/(m s):

| Fermi level into the band (eV) | Electrons per cm³ | xx | xy | xz | yy | yz | zz |
| --- | --- | --- | --- | --- | --- | --- | --- |
| −0.231 | 1.08×10¹⁶ | 0.0896 | 0.0000 | 0.0000 | 0.0000 | 0.0000 | 0.0000 |
| −0.211 | 2.34×10¹⁶ | 0.1943 | 0.0000 | −0.0001 | 0.0001 | 0.0000 | 0.0000 |
| −0.191 | 5.08×10¹⁶ | 0.4211 | 0.0000 | −0.0001 | 0.0002 | 0.0000 | 0.0001 |
| −0.171 | 1.10×10¹⁷ | 0.9123 | −0.0001 | −0.0002 | 0.0003 | 0.0000 | 0.0002 |
| −0.151 | 2.38×10¹⁷ | 1.9755 | −0.0002 | −0.0005 | 0.0007 | 0.0001 | 0.0004 |
| −0.131 | 5.15×10¹⁷ | 4.2725 | −0.0004 | −0.0011 | 0.0015 | 0.0001 | 0.0009 |
| −0.111 | 1.11×10¹⁸ | 9.2161 | −0.0009 | −0.0025 | 0.0033 | 0.0003 | 0.0019 |
| −0.091 | 2.38×10¹⁸ | 19.7687 | −0.0020 | −0.0053 | 0.0071 | 0.0007 | 0.0040 |
| −0.071 | 5.06×10¹⁸ | 41.9079 | −0.0043 | −0.0112 | 0.0148 | 0.0014 | 0.0084 |
| −0.051 | 1.05×10¹⁹ | 86.7393 | −0.0088 | −0.0232 | 0.0295 | 0.0028 | 0.0167 |
| −0.031 | 2.08×10¹⁹ | 171.5260 | −0.0175 | −0.0460 | 0.0547 | 0.0051 | 0.0306 |
| −0.011 | 3.84×10¹⁹ | 313.9670 | −0.0322 | −0.0842 | 0.0906 | 0.0082 | 0.0493 |
| +0.009 | 6.39×10¹⁹ | 515.2030 | −0.0531 | −0.1381 | 0.1334 | 0.0111 | 0.0672 |
| +0.029 | 9.51×10¹⁹ | 747.4030 | −0.0774 | −0.2004 | 0.1893 | 0.0129 | 0.0788 |

Between those rows, the 1.0×10¹⁷ electrons per cm³ of a net doping of 10¹⁷ have this σ/τ, in the same unit:

```
    0.8296    -0.0001    -0.0002
   -0.0001     0.0003     0.0000
   -0.0002     0.0000     0.0002
```

Dividing by ne²/mₑ = 0.2818, also in that unit, gives 1/m in 1/mₑ:

```
    2.944     0.000    -0.001
    0.000     0.001     0.000
   -0.001     0.000     0.001
```

Its principal masses are 0.34 along [1 0 0], over 30 along (0.00, 0.98, 0.21) and over 30 along [0 −1 2]. The conductivity mass of grains side by side is their harmonic mean, 1.02 mₑ. The Fermi level lies 0.174 eV from the edge, inside the gap, where one parabolic band of free electrons would hold 3.05×10¹⁶ per cm³. The density-of-states mass is therefore (1.00×10¹⁷/3.05×10¹⁶)^(2/3) = 2.21 mₑ.

With four different tenths of the k-points left out of the fit, though never the two at the edges, the conductivity mass is 1.018, 1.018, 1.016 and 1.018. Its largest change, 0.0024 mₑ, is taken as the error from the sampling. BoltzTraP2's four fits and sums, for both carriers, took 11 s on 4 CPUs (Intel Xeon @ 2.80GHz).

Hotter carriers reach further from the edge, where a band is no longer a parabola and other valleys begin:

| Carriers | T (K) | Lightest | Middle | Heaviest | Conductivity mass | Density-of-states mass |
| --- | --- | --- | --- | --- | --- | --- |
| holes | 300 | 0.542 | over 30 | over 30 | 1.63 | 2.78 |
| holes | 600 | 0.601 | over 30 | over 30 | 1.80 | 2.03 |
| holes | 900 | 0.661 | over 30 | over 30 | 1.98 | 1.72 |
| electrons | 300 | 0.340 | over 30 | over 30 | 1.02 | 2.21 |
| electrons | 600 | 0.471 | over 30 | over 30 | 1.41 | 1.69 |
| electrons | 900 | 0.773 | over 30 | over 30 | 2.31 | 1.69 |

### The undoped crystal

A band holds carriers as N = 2(m kT/2πħ²)^(3/2) levels at its edge would, with m the density-of-states mass above. Heat then excites nᵢ = √(N_c N_v) exp(−E_g/2kT) of each kind. The gap is 0.220 + 0.581 = 0.801 eV, with the correction from the dielectric-dependent hybrid of r²SCAN, and is kept at its value for atoms at rest. Hybrids differ in how much exact exchange they mix in, and so in the gap. In the calculation of this polymorph's optics, HSE06 widens it by 0.621 − 0.219 = 0.402 eV. That would multiply nᵢ at 300 K by exp((0.581 − 0.402) eV/2kT), which is about 32, and shows how uncertain nᵢ is.

| T (K) | N_c (per cm³) | N_v (per cm³) | E_g/2kT | nᵢ (per cm³) | Fermi level above the valence top (eV) |
| --- | --- | --- | --- | --- | --- |
| 300 | 8.24×10¹⁹ | 1.16×10²⁰ | 15.49 | 1.83×10¹³ | 0.405 |
| 600 | 1.55×10²⁰ | 2.06×10²⁰ | 7.75 | 7.72×10¹⁶ | 0.408 |
| 900 | 2.85×10²⁰ | 2.94×10²⁰ | 5.16 | 1.66×10¹⁸ | 0.402 |

### Limits

A mass's error bar is its largest change when a tenth of the k-points is left out of the fit. That covers the sampling alone, and not the functional or the model. Along [0 1 0] and (0.00, 0.03, 1.00) the holes' mass is over 3, so their motion that way would be by hopping, and band transport's values along it aren't to be believed. Along (0.00, 0.98, 0.21) and [0 −1 2] the electrons' mass is over 3, so their motion that way would be by hopping, and band transport's values along it aren't to be believed. Spin–orbit coupling is left out of S2, though heavy elements make up much of a band edge in the run that relaxed the cell, so that side's mass is uncertain. No Boltzmann mobility is given. The least direct gap is under 0.5 eV in the r²SCAN+rVV10 run that relaxed the cell, so the lightest mass is probably too small. Whether the crystal can be doped is a question for its defects.

## Thermoelectric transport in Ti2Si3Se9O (S2)

The bands are VASP's, in r²SCAN, with a Hubbard U where the polymorph has one.

The values are those of state S2, which stands for the polymorph. The bands, and any rates of scattering, are those of the calculation of the carriers.

### From the bands alone

The Seebeck coefficient S is the mean entropy that a carrier takes with it, over its charge. It depends on how the time between collisions changes with energy, and not on its size, so with few carriers, all of one kind, the bands nearly settle it. Rigid bands are filled to each doping. Two simple models show how much it hangs on the scattering: one time for all carriers, and a rate in proportion to the density of states, as sound waves give. σ/τ is the conductivity for each second of that one time. A mean S is tr(σS)/tr σ, in which each direction counts by its conductivity, so off-diagonal terms can put it outside the three entries shown. The second model's rate can turn the sign of S, which is that model's doing and no prediction. Where heat excites about as many carriers as the doping gives, electrons and holes cancel in S, which then hangs on the gap and on the ratio of their times.

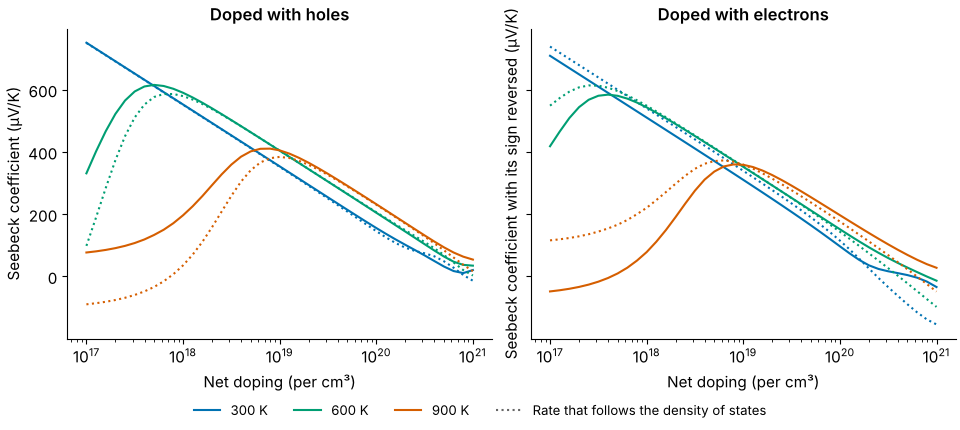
The Seebeck coefficient of Ti2Si3Se9O (S2) from its bands alone, for grains side by side. Solid lines give every carrier the same time between collisions, and dotted ones a rate of scattering in proportion to the density of states.

With holes, BoltzTraP2's sums give the following, with S in μV/K:

| T (K) | Net doping per cm³ | Fermi level into the band (eV) | S xx | S yy | S zz | Mean S | Mean S in the second model | σ/τ (S/(m s)) |
| --- | --- | --- | --- | --- | --- | --- | --- | --- |
| 300 | 10¹⁷ | −0.182 | +751 | +760 | +840 | +751 | +750 | 1.73×10¹⁵ |
| 300 | 3×10¹⁷ | −0.154 | +656 | +665 | +745 | +656 | +656 | 5.20×10¹⁵ |
| 300 | 10¹⁸ | −0.123 | +553 | +561 | +641 | +553 | +552 | 1.73×10¹⁶ |
| 300 | 3×10¹⁸ | −0.094 | +458 | +467 | +547 | +458 | +457 | 5.19×10¹⁶ |
| 300 | 10¹⁹ | −0.062 | +354 | +366 | +442 | +354 | +352 | 1.73×10¹⁷ |
| 300 | 3×10¹⁹ | −0.031 | +259 | +277 | +346 | +259 | +255 | 5.15×10¹⁷ |
| 300 | 10²⁰ | +0.012 | +156 | +192 | +235 | +156 | +146 | 1.67×10¹⁸ |
| 300 | 3×10²⁰ | +0.076 | +72 | +107 | +125 | +72 | +76 | 4.62×10¹⁸ |
| 300 | 10²¹ | +0.305 | +20 | +57 | +11 | +21 | −14 | 9.86×10¹⁸ |
| 600 | 10¹⁷ | −0.376 | +332 | +116 | +59 | +331 | +98 | 3.07×10¹⁵ |
| 600 | 3×10¹⁷ | −0.335 | +589 | +540 | +521 | +589 | +498 | 5.36×10¹⁵ |
| 600 | 10¹⁸ | −0.275 | +590 | +622 | +644 | +590 | +580 | 1.58×10¹⁶ |
| 600 | 3×10¹⁸ | −0.218 | +507 | +548 | +576 | +507 | +506 | 4.69×10¹⁶ |
| 600 | 10¹⁹ | −0.155 | +404 | +447 | +474 | +404 | +405 | 1.56×10¹⁷ |
| 600 | 3×10¹⁹ | −0.095 | +309 | +353 | +378 | +309 | +310 | 4.65×10¹⁷ |
| 600 | 10²⁰ | −0.022 | +205 | +250 | +269 | +205 | +207 | 1.52×10¹⁸ |
| 600 | 3×10²⁰ | +0.068 | +108 | +154 | +161 | +108 | +115 | 4.22×10¹⁸ |
| 600 | 10²¹ | +0.295 | +35 | +144 | +113 | +35 | +3 | 1.00×10¹⁹ |
| 900 | 10¹⁷ | −0.399 | +77 | −229 | −158 | +77 | −90 | 4.38×10¹⁶ |
| 900 | 3×10¹⁷ | −0.395 | +106 | −198 | −125 | +105 | −62 | 4.42×10¹⁶ |
| 900 | 10¹⁸ | −0.379 | +197 | −81 | −6 | +197 | +36 | 4.67×10¹⁶ |
| 900 | 3×10¹⁸ | −0.338 | +353 | +204 | +269 | +353 | +248 | 6.20×10¹⁶ |
| 900 | 10¹⁹ | −0.259 | +405 | +448 | +477 | +405 | +384 | 1.49×10¹⁷ |
| 900 | 3×10¹⁹ | −0.173 | +334 | +419 | +438 | +334 | +330 | 4.25×10¹⁷ |
| 900 | 10²⁰ | −0.069 | +232 | +326 | +341 | +232 | +231 | 1.38×10¹⁸ |
| 900 | 3×10²⁰ | +0.049 | +136 | +244 | +255 | +137 | +133 | 3.87×10¹⁸ |
| 900 | 10²¹ | +0.280 | +54 | +216 | +268 | +54 | +17 | 9.77×10¹⁸ |

With four different tenths of the k-points left out of the fit, the mean S at 300 K and 10¹⁹ holes per cm³ is +353.9, +353.9, +353.8 and +353.9.

With electrons, BoltzTraP2's sums give the following, with S in μV/K:

| T (K) | Net doping per cm³ | Fermi level into the band (eV) | S xx | S yy | S zz | Mean S | Mean S in the second model | σ/τ (S/(m s)) |
| --- | --- | --- | --- | --- | --- | --- | --- | --- |
| 300 | 10¹⁷ | −0.174 | −709 | −702 | −640 | −709 | −739 | 2.77×10¹⁵ |
| 300 | 3×10¹⁷ | −0.145 | −614 | −608 | −546 | −614 | −644 | 8.30×10¹⁵ |
| 300 | 10¹⁸ | −0.114 | −511 | −504 | −442 | −511 | −540 | 2.77×10¹⁶ |
| 300 | 3×10¹⁸ | −0.085 | −416 | −411 | −347 | −416 | −445 | 8.29×10¹⁶ |
| 300 | 10¹⁹ | −0.052 | −310 | −314 | −242 | −310 | −340 | 2.76×10¹⁷ |
| 300 | 3×10¹⁹ | −0.019 | −212 | −244 | −145 | −212 | −240 | 8.21×10¹⁷ |
| 300 | 10²⁰ | +0.032 | −97 | −308 | −54 | −97 | −115 | 2.60×10¹⁸ |
| 300 | 3×10²⁰ | +0.122 | −18 | −246 | −114 | −18 | +28 | 4.84×10¹⁸ |
| 300 | 10²¹ | +0.199 | +34 | −2 | −77 | +34 | +154 | 4.89×10¹⁸ |
| 600 | 10¹⁷ | −0.362 | −418 | −666 | −581 | −418 | −549 | 3.49×10¹⁵ |
| 600 | 3×10¹⁷ | −0.320 | −579 | −774 | −636 | −579 | −614 | 6.65×10¹⁵ |
| 600 | 10¹⁸ | −0.260 | −543 | −720 | −568 | −543 | −549 | 2.01×10¹⁶ |
| 600 | 3×10¹⁸ | −0.204 | −455 | −631 | −478 | −456 | −458 | 5.97×10¹⁶ |
| 600 | 10¹⁹ | −0.140 | −352 | −528 | −377 | −352 | −353 | 1.97×10¹⁷ |
| 600 | 3×10¹⁹ | −0.080 | −257 | −434 | −291 | −257 | −256 | 5.74×10¹⁷ |
| 600 | 10²⁰ | −0.005 | −151 | −327 | −219 | −152 | −144 | 1.71×10¹⁸ |
| 600 | 3×10²⁰ | +0.079 | −62 | −204 | −197 | −63 | −32 | 3.48×10¹⁸ |
| 600 | 10²¹ | +0.191 | +14 | −37 | −156 | +14 | +98 | 4.09×10¹⁸ |
| 900 | 10¹⁷ | −0.397 | +49 | −259 | −190 | +48 | −116 | 4.36×10¹⁶ |
| 900 | 3×10¹⁷ | −0.392 | +20 | −287 | −221 | +19 | −142 | 4.35×10¹⁶ |
| 900 | 10¹⁸ | −0.376 | −78 | −371 | −313 | −78 | −221 | 4.46×10¹⁶ |
| 900 | 3×10¹⁸ | −0.336 | −266 | −490 | −452 | −267 | −341 | 5.58×10¹⁶ |
| 900 | 10¹⁹ | −0.257 | −358 | −500 | −480 | −359 | −359 | 1.27×10¹⁷ |
| 900 | 3×10¹⁹ | −0.171 | −296 | −421 | −409 | −296 | −282 | 3.53×10¹⁷ |
| 900 | 10²⁰ | −0.071 | −197 | −315 | −322 | −197 | −176 | 1.06×10¹⁸ |
| 900 | 3×10²⁰ | +0.031 | −107 | −208 | −254 | −107 | −74 | 2.40×10¹⁸ |
| 900 | 10²¹ | +0.170 | −27 | −81 | −175 | −28 | +48 | 3.70×10¹⁸ |

With four different tenths of the k-points left out of the fit, the mean S at 300 K and 10¹⁹ electrons per cm³ is −310.0, −310.4, −309.7 and −309.5.

### Limits

The error bar on a Seebeck coefficient from the bands alone is its largest change when a tenth of the k-points is left out of the fit. That covers the sampling alone, and not the functional or the model. Along [0 1 0] and (0.00, 0.03, 1.00) the holes' mass is over 3, so their motion that way would be by hopping, and band transport's values along it aren't to be believed. Along (0.00, 0.98, 0.21) and [0 −1 2] the electrons' mass is over 3, so their motion that way would be by hopping, and band transport's values along it aren't to be believed. Spin–orbit coupling is left out of S2, though heavy elements make up much of a band edge in the run that relaxed the cell, so that side's mass is uncertain. No power factor is given. The least direct gap is under 0.5 eV in the r²SCAN+rVV10 run that relaxed the cell, so the lightest mass is probably too small. The bands are taken as rigid, and as they are at 0 K. Whether the crystal can be doped so far, or survives these temperatures, isn't decided here.
